# Simulated properties of PtPb3Cl10, polymorph S11

The nominal charges in PtPb3Cl10 are Pt +4, Pb +2 and Cl -1. A structure search gave the polymorphs and their orderings their names. “The learned potential” is the interatomic potential of that search. Our DFT code, like VASP, is a plane-wave DFT code. These logs supplement a report on the compound, whose other calculations supply the inputs that aren't derived here.

S11, an ordered state, as relaxed in r²SCAN+rVV10 with no U, in fractional coordinates:
P1; a 7.553, b 8.495, c 23.621, α 88.9, β 87.9, γ 81.1
Pt 0.785 0.506 0.904
Pt 0.255 0.501 0.654
Pt 0.738 0.498 0.408
Pt 0.307 0.489 0.158
Pb 0.831 0.804 0.713
Pb 0.682 0.198 0.594
Pb 0.456 0.758 0.530
Pb 0.060 0.246 0.779
Pb 0.360 0.803 0.840
Pb 0.213 0.211 0.962
Pb 0.880 0.773 0.215
Pb 0.753 0.190 0.095
Pb 0.494 0.775 0.023
Pb 0.582 0.203 0.277
Pb 0.299 0.797 0.348
Pb 0.151 0.206 0.466
Cl 0.017 0.925 0.810
Cl 0.714 0.781 0.914
Cl 0.326 0.230 0.677
Cl 0.038 0.118 0.573
Cl 0.367 0.133 0.848
Cl 0.717 0.864 0.601
Cl 0.556 0.088 0.995
Cl 0.472 0.882 0.733
Cl 0.954 0.473 0.657
Cl 0.084 0.522 0.883
Cl 0.856 0.231 0.894
Cl 0.485 0.491 0.926
Cl 0.226 0.551 0.751
Cl 0.182 0.772 0.631
Cl 0.799 0.136 0.707
Cl 0.846 0.485 0.000
Cl 0.284 0.452 0.557
Cl 0.725 0.526 0.807
Cl 0.555 0.529 0.651
Cl 0.197 0.883 0.953
Cl 0.954 0.893 0.319
Cl 0.663 0.773 0.421
Cl 0.374 0.214 0.175
Cl 0.106 0.105 0.068
Cl 0.308 0.123 0.353
Cl 0.740 0.864 0.102
Cl 0.495 0.080 0.500
Cl 0.527 0.896 0.249
Cl 0.009 0.473 0.141
Cl 0.039 0.517 0.392
Cl 0.805 0.224 0.395
Cl 0.435 0.480 0.423
Cl 0.608 0.501 0.174
Cl 0.246 0.762 0.140
Cl 0.235 0.521 0.254
Cl 0.783 0.471 0.505
Cl 0.377 0.451 0.061
Cl 0.694 0.532 0.311
Cl 0.887 0.110 0.202
Cl 0.153 0.869 0.458
Pt has 6 Cl at 2.32–2.35 Å; Pb has 4 to 8 Cl at 2.71–3.37 Å (uncounted ones from 3.25).
By those neighbours, no two Pt share an anion; the Pb polyhedra share corners and edges with one another and form sheets. All the bonds between cations and anions together form a three-dimensional network.

A calculation below may use another cell or other axes, or relax the structure again.

## Magnetism of PtPb3Cl10, polymorph S11

These runs look for the magnetic ground state. They fix a Hubbard U, try several fillings of the open shells, and go on to compare spin orders where there are any to compare.

Starting structure, polymorph S11, as r²SCAN+rVV10 relaxed it
atoms  volume (Å³ an atom)
56     26.717

Our DFT code, linear response in r²SCAN+U, polymorph S11, in a first state, with U in = Pt 4.0 eV, cell repeated 1×1×1
Crystal: 56 atoms, lattice volume = 1496.166 Å³
Pt (atom 40 and its equivalents): n₀ = 8.3881, χ₀ = -0.2400 eV⁻¹, χ = -0.1249 eV⁻¹, U = 3.839 eV
Pt (atom 41 and its equivalents): n₀ = 8.3931, χ₀ = -0.2393 eV⁻¹, χ = -0.1244 eV⁻¹, U = 3.861 eV
Pt (atom 42 and its equivalents): n₀ = 8.3873, χ₀ = -0.2398 eV⁻¹, χ = -0.1249 eV⁻¹, U = 3.834 eV
Pt (atom 43 and its equivalents): n₀ = 8.3883, χ₀ = -0.2395 eV⁻¹, χ = -0.1247 eV⁻¹, U = 3.844 eV

U by element, polymorph S11. The U used comes from the state before the last search, as the mean over that element's sites, and the last column is how far it moves when recalculated in that search's lowest state
element  U used (eV)  from             change (eV)
Pt       3.84         linear response  no usable value

Occupation-matrix control in r²SCAN+U, polymorph S11, Pt with 6 electrons: 9 of 9 starts converged, and the lowest 9 end within 1 meV an ion of each other
above lowest (eV an ion)  gap (eV)  moments (μB)
0.0000                    1.69      Pt |m| 0.00 to 0.00

Our DFT code, U-ramping in r²SCAN+U, polymorph S11 (some columns)
ramp step   1: up U = 0.0000 eV  F+E_penalty+E_count = -236600.36831662 eV  (n_scf = 18, accepted)
ramp step   2: up U = 0.2500 eV  F+E_penalty+E_count = -236599.86033216 eV  (n_scf = 8, accepted)
ramp step   3: up U = 0.5000 eV  F+E_penalty+E_count = -236599.35300483 eV  (n_scf = 8, accepted)
ramp step   4: up U = 1.0000 eV  F+E_penalty+E_count = -236598.34029649 eV  (n_scf = 9, accepted)
ramp step   5: up U = 1.5000 eV  F+E_penalty+E_count = -236597.33014930 eV  (n_scf = 9, accepted)
ramp step   6: up U = 2.2500 eV  F+E_penalty+E_count = -236595.81966657 eV  (n_scf = 9, accepted)
ramp step   7: up U = 3.0000 eV  F+E_penalty+E_count = -236594.31482085 eV  (n_scf = 9, accepted)
ramp step   8: up U = 3.7500 eV  F+E_penalty+E_count = -236592.81560204 eV  (n_scf = 10, accepted)
ramp step   9: up U = 3.8400 eV  F+E_penalty+E_count = -236592.63607514 eV  (n_scf = 7, accepted)

The routes to the ground state at that U, polymorph S11. Each is named for its start, which the run is free to leave. The fillings tried have the nominal charge's count of electrons, or one within an electron of it. Where none of them beat the state that the search began with, an element's lowest filling is that state's
route                          E (eV)         gap (eV)  moments (μB)
lowest of all                  -236592.63608  1.685     Pt +0.00,-0.00,-0.00,+0.00
each element's lowest filling  -236592.63607  1.685     Pt +0.00,+0.00,+0.00,+0.00
Our code's search              -236592.63607  1.685     Pt +0.00,+0.00,+0.00,+0.00
U-ramping                      -236592.63608  1.685     Pt +0.00,-0.00,-0.00,+0.00

### Limits

An order is the lowest only among the collinear ones that were tried, and on the one state of the open shells that they started from. Any temperature is for classical spins with fitted couplings. For an open f shell that isn't half filled, those leave out the shell's large anisotropy, and the temperature is no prediction.

## Thermal expansion and heat capacity of polymorph S11

The phonons here are calculated in the learned interatomic potential that was used for the structure search.

A harmonic crystal doesn't expand. A real one does because its frequencies change with strain, so that straining it can lower the phonons' free energy at the cost of some elastic energy. Two routes are taken. The first expands to first order about the static structure, which gives every direction. The second finds the least of the free energy over several volumes, which also gives the bulk modulus against temperature, but it keeps the static shape of the cell at each volume. Neither includes the change of frequency that the phonons' own amplitudes bring.

### Polymorph S11

The structure (P1, 56 atoms) was taken from DFT and relaxed again in the learned potential, since phonons need a structure at rest in the forces that are used. Its volume went from 26.717 to 26.387 Å³ per atom, a change of −1.2%, and the furthest that an atom moved within the cell was 0.115 Å. The conventional cell is then a = 7.557, b = 8.435 and c = 23.472 Å, with α = 88.8°, β = 87.8° and γ = 81.3°.

The force constants come from moving each of the 56 atoms of the primitive cell by ±0.02 Å along three axes, in a supercell of 336 atoms whose shortest repeat is 19.5 Å. On a mesh of 10×10×4 wave vectors, which avoids Γ, the frequencies reach 11.21 THz and average 4.51 THz. As interpolated, the lowest is imaginary, at 0.30i THz, and the 0.10% of the modes that are imaginary or under 0.1 THz are left out of every sum.

The softest interpolated modes were calculated again in supercells that hold their wave vectors, which are given in the conventional cell's reciprocal axes.

| q | Atoms in the supercell | Lowest mode as interpolated (THz) | Calculated directly (THz) |
| --- | --- | --- | --- |
| (−1/4, −1/8, 3/8) | 448 | 0.31i | 0.31 |
| (1/6, 1/6, 1/2) | 336 | 0.31i | 0.27 |

The mesh's modes are spread as follows, per atom of the crystal. Each mode is divided among the elements by their shares of its kinetic energy.

| Frequency (THz) | All | Cl | Pt | Pb |
| --- | --- | --- | --- | --- |
| 0.00 to 0.37 | 0.0150 | 0.0040 | 0.0016 | 0.0093 |
| 0.37 to 0.75 | 0.1034 | 0.0237 | 0.0084 | 0.0713 |
| 0.75 to 1.12 | 0.2154 | 0.0447 | 0.0169 | 0.1537 |
| 1.12 to 1.49 | 0.2089 | 0.0623 | 0.0262 | 0.1204 |
| 1.49 to 1.87 | 0.2154 | 0.0977 | 0.0278 | 0.0898 |
| 1.87 to 2.24 | 0.1640 | 0.0721 | 0.0195 | 0.0725 |
| 2.24 to 2.62 | 0.1107 | 0.0668 | 0.0060 | 0.0379 |
| 2.62 to 2.99 | 0.0938 | 0.0785 | 0.0026 | 0.0128 |
| 2.99 to 3.36 | 0.0664 | 0.0572 | 0.0009 | 0.0083 |
| 3.36 to 3.74 | 0.0894 | 0.0764 | 0.0007 | 0.0123 |
| 3.74 to 4.11 | 0.0613 | 0.0534 | 0.0004 | 0.0075 |
| 4.11 to 4.48 | 0.1490 | 0.1408 | 0.0029 | 0.0053 |
| 4.48 to 4.86 | 0.2424 | 0.2305 | 0.0042 | 0.0078 |
| 4.86 to 5.23 | 0.1949 | 0.1803 | 0.0066 | 0.0080 |
| 5.23 to 5.61 | 0.2028 | 0.1831 | 0.0112 | 0.0085 |
| 5.61 to 5.98 | 0.1676 | 0.1494 | 0.0117 | 0.0065 |
| 5.98 to 6.35 | 0.0813 | 0.0745 | 0.0048 | 0.0020 |
| 6.35 to 6.73 | 0.0809 | 0.0763 | 0.0019 | 0.0027 |
| 6.73 to 7.10 | 0.0403 | 0.0383 | 0.0003 | 0.0017 |
| 7.10 to 7.47 | 0.0629 | 0.0600 | 0.0002 | 0.0026 |
| 7.47 to 7.85 | 0.0035 | 0.0033 | 0.0000 | 0.0001 |
| 9.34 to 9.72 | 0.0357 | 0.0344 | 0.0013 | 0.0000 |
| 9.72 to 10.09 | 0.1305 | 0.1187 | 0.0117 | 0.0001 |
| 10.09 to 10.46 | 0.1661 | 0.1305 | 0.0354 | 0.0002 |
| 10.46 to 10.84 | 0.0641 | 0.0587 | 0.0054 | 0.0000 |
| 10.84 to 11.21 | 0.0321 | 0.0267 | 0.0054 | 0.0000 |

#### Heat capacity and entropy

With x = hν/kT, a mode adds k·x²eˣ/(eˣ − 1)² to the heat capacity, k[x/(eˣ − 1) − ln(1 − e⁻ˣ)] to the entropy, and hν/2 + kT ln(1 − e⁻ˣ) to the free energy. These are averaged over the mesh, and given per atom. The mean square frequency is 29.12 THz², which corresponds to a Debye temperature of (h/k)·√(5⟨ν²⟩/3) = 334 K.

| T (K) | Free energy (meV) | Energy (meV) | Entropy (k) | Cv (k) | Cv (J/(g K)) |
| --- | --- | --- | --- | --- | --- |
| 0 | 27.98 | 27.98 | 0.0000 | 0.0000 | 0.0000 |
| 30 | 27.53 | 28.79 | 0.4898 | 0.7361 | 0.0732 |
| 40 | 27.00 | 29.54 | 0.7360 | 0.9847 | 0.0979 |
| 50 | 26.26 | 30.49 | 0.9810 | 1.2160 | 0.1209 |
| 75 | 23.50 | 33.65 | 1.5700 | 1.6969 | 0.1687 |
| 100 | 19.53 | 37.70 | 2.1079 | 2.0384 | 0.2026 |
| 125 | 14.46 | 42.36 | 2.5898 | 2.2755 | 0.2262 |
| 150 | 8.41 | 47.45 | 3.0202 | 2.4416 | 0.2427 |
| 200 | −6.24 | 58.46 | 3.7537 | 2.6460 | 0.2630 |
| 250 | −23.75 | 70.12 | 4.3574 | 2.7585 | 0.2742 |
| 300 | −43.65 | 82.16 | 4.8667 | 2.8256 | 0.2808 |
| 350 | −65.59 | 94.44 | 5.3058 | 2.8684 | 0.2851 |
| 400 | −89.30 | 106.86 | 5.6908 | 2.8972 | 0.2879 |
| 450 | −114.57 | 119.39 | 6.0332 | 2.9173 | 0.2900 |
| 500 | −141.24 | 131.99 | 6.3414 | 2.9320 | 0.2914 |
| 600 | −198.26 | 157.35 | 6.8779 | 2.9515 | 0.2933 |
| 700 | −259.55 | 182.84 | 7.3338 | 2.9634 | 0.2945 |
| 800 | −324.49 | 208.41 | 7.7300 | 2.9712 | 0.2953 |
| 900 | −392.64 | 234.04 | 8.0803 | 2.9766 | 0.2958 |
| 1000 | −463.64 | 259.71 | 8.3941 | 2.9804 | 0.2962 |

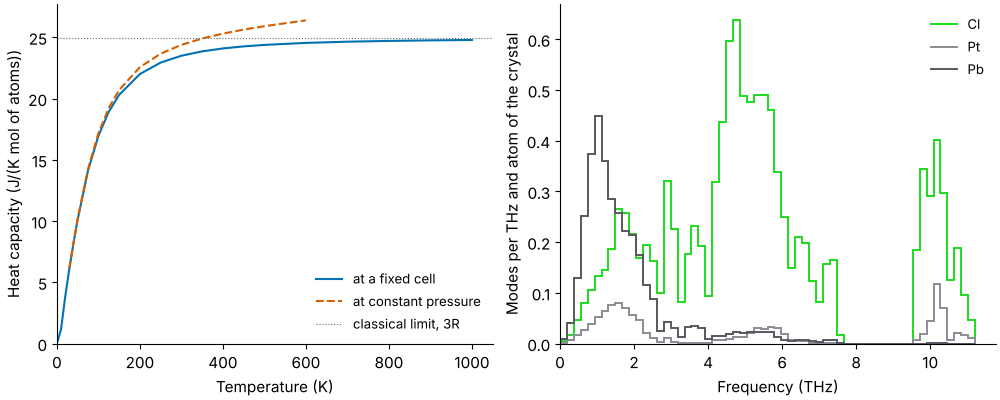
The lattice's heat capacity in S11 (left), and the density of the phonons from which it comes, divided among the elements by their shares of each mode's kinetic energy (right). The curve at constant pressure ends before the strain from warming passes 1.7% in the mean or 3% in one direction.

#### Stiffness

The cell was strained by ±0.6% in each of the six Voigt directions, with shears as engineering strains, and its atoms were relaxed each time. x, y and z are the Cartesian axes in which the conventional cell's unit vectors are a = (1.000, −0.001, 0.001), b = (0.153, 0.988, 0.000), c = (0.038, 0.014, 0.999). Stresses are in GPa, and positive in tension.

| Strain | xx | yy | zz | yz | xz | xy | Energy (meV/atom) | Largest shift (Å) |
| --- | --- | --- | --- | --- | --- | --- | --- | --- |
| +xx | 0.174 | 0.066 | 0.116 | −0.005 | −0.006 | −0.016 | 0.088 | 0.030 |
| −xx | −0.191 | −0.071 | −0.127 | 0.007 | 0.007 | 0.013 | 0.095 | 0.027 |
| +yy | 0.065 | 0.237 | 0.098 | −0.003 | −0.001 | −0.017 | 0.120 | 0.019 |
| −yy | −0.072 | −0.251 | −0.108 | 0.002 | 0.000 | 0.015 | 0.123 | 0.019 |
| +zz | 0.120 | 0.100 | 0.180 | 0.002 | −0.004 | 0.001 | 0.089 | 0.036 |
| −zz | −0.126 | −0.105 | −0.192 | −0.001 | 0.005 | −0.002 | 0.096 | 0.030 |
| +yz | −0.007 | −0.005 | −0.001 | 0.046 | −0.016 | −0.001 | 0.023 | 0.019 |
| −yz | 0.005 | 0.001 | −0.004 | −0.046 | 0.015 | −0.001 | 0.023 | 0.017 |
| +xz | −0.010 | −0.002 | −0.008 | −0.016 | 0.056 | −0.007 | 0.030 | 0.018 |
| −xz | 0.006 | −0.001 | 0.002 | 0.015 | −0.058 | 0.005 | 0.031 | 0.024 |
| +xy | −0.014 | −0.017 | −0.001 | −0.001 | −0.007 | 0.042 | 0.023 | 0.019 |
| −xy | 0.013 | 0.015 | −0.002 | −0.001 | 0.005 | −0.045 | 0.024 | 0.019 |

Each column of the stiffness is the difference between two such stresses over 0.012. So C₁₁ = (0.174 − (−0.191))/0.012 = 30.4 GPa. Making the matrix symmetric and giving it the relaxed structure's symmetry changes no entry by more than 0.2 GPa.

| C (GPa) | xx | yy | zz | yz | xz | xy |
| --- | --- | --- | --- | --- | --- | --- |
| xx | 30.4 | 11.4 | 20.3 | −1.0 | −1.2 | −2.4 |
| yy | 11.4 | 40.6 | 17.1 | −0.4 | −0.1 | −2.6 |
| zz | 20.3 | 17.1 | 31.0 | 0.3 | −0.8 | 0.2 |
| yz | −1.0 | −0.4 | 0.3 | 7.7 | −2.6 | 0.0 |
| xz | −1.2 | −0.1 | −0.8 | −2.6 | 9.6 | −1.0 |
| xy | −2.4 | −2.6 | 0.2 | 0.0 | −1.0 | 7.2 |

Its least eigenvalue is 4.8 GPa, so it resists every strain. Its inverse is the compliance S, and one over the sum of S's upper left nine entries is the static bulk modulus under even pressure, 21.3 GPa.

#### Grüneisen parameters

The force constants were calculated again in each of the twelve strained cells. A mode with eigenvector e and angular frequency ω then has γᵢ = −⟨e|∂D/∂εᵢ|e⟩/(2ω²) = −∂ln ω/∂εᵢ, where D is the dynamical matrix, and its volume parameter is the mean of γ along x, y and z. The optical modes at Γ are these. Modes within 0.005 THz share their mean. No separate long-range electric term is added to the phonons, so the splitting of longitudinal from transverse optical modes is missing at Γ and rough near it.

| Mode | THz | Mostly | γ xx | γ yy | γ zz | γ volume |
| --- | --- | --- | --- | --- | --- | --- |
| 4 | 0.43 | Pb 61% | 8.08 | 4.11 | 8.03 | 6.74 |
| 5 | 0.50 | Pb 63% | −0.40 | 2.91 | 4.27 | 2.26 |
| 6 | 0.54 | Pb 61% | −5.49 | 2.46 | 1.50 | −0.51 |
| 7 | 0.58 | Pb 56% | −0.09 | −0.25 | 2.63 | 0.76 |
| 8 | 0.71 | Pb 65% | −0.94 | 5.54 | 1.09 | 1.90 |
| 9 | 0.79 | Pb 70% | 3.37 | 3.47 | 4.51 | 3.78 |
| 10 | 0.84 | Pb 63% | −1.51 | 0.43 | 6.07 | 1.66 |
| 11 | 0.85 | Pb 66% | 4.46 | 2.23 | 6.47 | 4.39 |
| 12 | 0.88 | Pb 65% | 2.08 | 1.30 | 4.28 | 2.55 |
| 13 | 0.91 | Pb 57% | 2.79 | 2.04 | 4.93 | 3.25 |
| 14 | 0.96 | Pb 67% | 2.37 | 1.69 | 3.43 | 2.50 |
| 15 | 0.98 | Pb 59% | 1.43 | −0.85 | 5.67 | 2.08 |
| 16 | 1.00 | Pb 72% | 1.18 | 1.98 | 2.77 | 1.98 |
| 17 | 1.06 | Pb 69% | 1.29 | 2.94 | 2.37 | 2.20 |
| 18 | 1.10 | Pb 65% | 2.49 | 3.14 | 2.20 | 2.61 |
| 19 | 1.12 | Pb 78% | 0.58 | 1.92 | 2.28 | 1.59 |
| 20 | 1.14 | Pb 74% | 1.54 | 2.27 | 4.43 | 2.75 |
| 21 | 1.15 | Pb 83% | 2.42 | 2.52 | 1.14 | 2.03 |
| 22 | 1.19 | Pb 72% | 2.10 | 3.04 | 1.71 | 2.28 |
| 23 | 1.23 | Pb 71% | 0.60 | 3.24 | 1.70 | 1.85 |
| 24 | 1.24 | Pb 79% | 2.07 | 2.41 | 2.65 | 2.38 |
| 25 | 1.27 | Pb 47% | 1.79 | 1.96 | 3.24 | 2.33 |
| 26 | 1.32 | Pb 62% | 1.65 | 2.21 | 3.85 | 2.57 |
| 27 | 1.33 | Pb 70% | 1.18 | 2.93 | 2.12 | 2.07 |
| 28 | 1.36 | Pb 61% | 1.99 | 1.94 | 3.38 | 2.44 |
| 29 | 1.42 | Pb 46% | 2.03 | 2.52 | 2.73 | 2.43 |
| 30 | 1.45 | Pb 58% | 2.99 | 3.24 | 3.18 | 3.14 |
| 31 | 1.48 | Cl 41% | 1.84 | 3.50 | 2.42 | 2.58 |
| 32 | 1.51 | Cl 52% | 1.28 | 0.98 | 2.45 | 1.57 |
| 33 | 1.55 | Pb 43% | 1.42 | 2.11 | 2.17 | 1.90 |
| 34 | 1.56 | Pb 50% | 1.87 | 1.62 | 2.32 | 1.93 |
| 35 | 1.58 | Pb 47% | 1.48 | 2.65 | 1.52 | 1.88 |
| 36 | 1.60 | Pb 42% | 1.99 | 2.47 | 1.86 | 2.10 |
| 37 | 1.64 | Cl 43% | 2.90 | 1.68 | 2.62 | 2.40 |
| 38 | 1.68 | Cl 57% | 1.83 | 2.02 | 0.10 | 1.32 |
| 39 | 1.69 | Pb 43% | 1.17 | 1.91 | 1.36 | 1.48 |
| 40 | 1.72 | Cl 47% | 1.44 | 1.56 | 0.61 | 1.20 |
| 41 | 1.79 | Pb 73% | 1.41 | 1.67 | 0.94 | 1.34 |
| 42 | 1.83 | Cl 54% | 1.82 | 1.20 | 1.75 | 1.59 |
| 43 | 1.86 | Cl 52% | 1.47 | 1.74 | 1.95 | 1.72 |
| 44 | 1.89 | Cl 57% | 1.30 | 1.74 | 1.58 | 1.54 |
| 45 | 1.92 | Pb 49% | 0.93 | 1.53 | 1.49 | 1.32 |
| 46 | 1.99 | Pb 50% | 1.53 | 1.45 | 1.92 | 1.63 |
| 47 | 2.03 | Pb 51% | 1.62 | 1.13 | 1.88 | 1.54 |
| 48 | 2.07 | Pb 50% | 1.52 | 1.68 | 1.93 | 1.71 |
| 49 | 2.13 | Cl 58% | 1.52 | 2.32 | 1.56 | 1.80 |
| 50 | 2.16 | Pb 47% | 1.31 | 1.43 | 1.90 | 1.55 |
| 51 | 2.18 | Cl 44% | 1.22 | 1.55 | 1.35 | 1.37 |
| 52 | 2.21 | Pb 56% | 1.15 | 1.36 | 0.96 | 1.15 |
| 53 | 2.33 | Cl 91% | 0.99 | 2.21 | 3.18 | 2.13 |
| 54 | 2.35 | Pb 49% | 0.88 | 1.55 | 1.73 | 1.39 |
| 55 | 2.39 | Cl 55% | 1.48 | 1.11 | 2.21 | 1.60 |
| 56 | 2.42 | Cl 59% | 1.05 | 0.78 | 2.36 | 1.39 |
| 57 | 2.49 | Cl 57% | 1.56 | 1.26 | 2.77 | 1.86 |
| 58 | 2.64 | Cl 53% | 1.39 | 1.25 | 3.14 | 1.93 |
| 59 | 2.75 | Cl 79% | 1.73 | 1.93 | 2.72 | 2.13 |
| 60 | 2.85 | Cl 85% | 1.60 | 2.31 | 1.95 | 1.95 |
| 61 | 2.87 | Cl 76% | 1.64 | 2.30 | 3.10 | 2.35 |
| 62 | 2.90 | Cl 85% | 1.56 | 2.26 | 2.60 | 2.14 |
| 63 | 2.93 | Cl 88% | 1.34 | 1.69 | 1.84 | 1.62 |
| 64 | 2.98 | Cl 90% | 1.73 | 2.12 | 2.24 | 2.03 |
| 65 | 3.06 | Cl 87% | 1.46 | 1.58 | 2.20 | 1.75 |
| 66 | 3.17 | Cl 82% | 1.26 | 1.78 | 2.72 | 1.92 |
| 67 | 3.23 | Cl 85% | 1.66 | 1.83 | 2.09 | 1.86 |
| 68 | 3.32 | Cl 91% | 1.43 | 2.60 | 2.11 | 2.05 |
| 69 | 3.43 | Cl 77% | 0.48 | 1.40 | 2.82 | 1.57 |
| 70 | 3.59 | Cl 90% | 1.49 | 1.54 | 0.70 | 1.24 |
| 71 | 3.69 | Cl 91% | 1.28 | 1.78 | 0.75 | 1.27 |
| 72 | 3.72 | Cl 84% | 2.04 | 1.37 | 1.28 | 1.56 |
| 73 | 3.76 | Cl 85% | 1.78 | 1.44 | 1.32 | 1.51 |
| 74 | 3.92 | Cl 91% | 0.78 | 1.43 | 0.79 | 1.00 |
| 75 | 3.97 | Cl 92% | 0.79 | 1.10 | 0.76 | 0.88 |
| 76 | 4.09 | Cl 88% | 1.32 | 0.93 | 1.33 | 1.19 |
| 77 | 4.19 | Cl 93% | 0.78 | 0.75 | 0.29 | 0.61 |
| 78 | 4.23 | Cl 92% | 0.94 | 1.17 | 0.70 | 0.94 |
| 79 | 4.24 | Cl 92% | 0.73 | 0.90 | 0.83 | 0.82 |
| 80 | 4.28 | Cl 95% | 0.83 | 0.92 | 0.86 | 0.87 |
| 81 | 4.36 | Cl 95% | 0.80 | 0.94 | 0.43 | 0.72 |
| 82 | 4.41 | Cl 93% | 0.19 | 0.72 | 0.67 | 0.52 |
| 83 | 4.42 | Cl 96% | 0.56 | 1.59 | 0.72 | 0.96 |
| 84 | 4.49 | Cl 96% | 0.64 | 1.18 | 0.82 | 0.88 |
| 85 | 4.50 | Cl 94% | 0.57 | 1.01 | 0.68 | 0.75 |
| 86 | 4.55 | Cl 94% | 0.67 | 0.98 | 0.75 | 0.80 |
| 87 | 4.56 | Cl 97% | 0.81 | 0.83 | 0.29 | 0.64 |
| 88 | 4.59 | Cl 95% | 0.44 | 1.05 | 0.68 | 0.72 |
| 89 | 4.61 | Cl 97% | 0.45 | 0.94 | 0.64 | 0.68 |
| 90 | 4.62 | Cl 97% | 0.52 | 0.97 | 0.43 | 0.64 |
| 91 | 4.64 | Cl 97% | 0.71 | 1.04 | 0.24 | 0.67 |
| 92 | 4.73 | Cl 94% | 0.77 | 0.71 | 0.82 | 0.76 |
| 93 | 4.76 | Cl 95% | 0.95 | 0.74 | 1.03 | 0.91 |
| 94 | 4.78 | Cl 94% | 0.68 | 0.72 | 0.71 | 0.70 |
| 95 | 4.80 | Cl 94% | 0.55 | 0.68 | 0.55 | 0.59 |
| 96 | 4.82 | Cl 96% | 0.57 | 0.57 | 0.52 | 0.55 |
| 97 | 4.85 | Cl 95% | 0.59 | 0.96 | 0.57 | 0.71 |
| 98 | 4.87 | Cl 94% | 0.84 | 1.00 | 0.42 | 0.76 |
| 99 | 4.90 | Cl 94% | 0.61 | 0.75 | 0.52 | 0.63 |
| 100 | 4.98 | Cl 92% | 0.66 | 0.80 | 0.63 | 0.70 |
| 101 | 5.01 | Cl 95% | 0.40 | 0.83 | 0.98 | 0.74 |
| 102 | 5.04 | Cl 91% | 0.58 | 0.87 | 0.42 | 0.62 |
| 103 | 5.06 | Cl 93% | 0.70 | 1.08 | 0.71 | 0.83 |
| 104 | 5.09 | Cl 92% | 0.46 | 0.90 | 0.71 | 0.69 |
| 105 | 5.09 | Cl 91% | 0.46 | 0.90 | 0.71 | 0.69 |
| 106 | 5.12 | Cl 92% | 0.48 | 0.94 | 0.73 | 0.72 |
| 107 | 5.16 | Cl 89% | 0.23 | 0.82 | 0.53 | 0.52 |
| 108 | 5.17 | Cl 90% | 0.47 | 0.99 | 0.55 | 0.67 |
| 109 | 5.23 | Cl 89% | 0.64 | 0.80 | 0.78 | 0.74 |
| 110 | 5.24 | Cl 93% | 0.51 | 1.14 | 0.51 | 0.72 |
| 111 | 5.26 | Cl 93% | 0.47 | 0.87 | 0.61 | 0.65 |
| 112 | 5.32 | Cl 93% | 0.61 | 0.76 | 0.73 | 0.70 |
| 113 | 5.36 | Cl 91% | 0.33 | 0.46 | 0.64 | 0.47 |
| 114 | 5.38 | Cl 89% | 0.66 | 0.64 | 0.74 | 0.68 |
| 115 | 5.40 | Cl 91% | 0.71 | 0.69 | 0.66 | 0.69 |
| 116 | 5.45 | Cl 90% | 0.80 | 0.95 | 0.69 | 0.81 |
| 117 | 5.45 | Cl 92% | 0.61 | 0.76 | 0.76 | 0.71 |
| 118 | 5.48 | Cl 93% | 0.65 | 0.79 | 0.91 | 0.78 |
| 119 | 5.53 | Cl 91% | 0.32 | 0.79 | 0.78 | 0.63 |
| 120 | 5.54 | Cl 90% | 0.72 | 0.83 | 0.86 | 0.80 |
| 121 | 5.60 | Cl 91% | 0.31 | 0.88 | 0.76 | 0.65 |
| 122 | 5.66 | Cl 90% | 0.29 | 0.81 | 0.75 | 0.62 |
| 123 | 5.70 | Cl 88% | 0.48 | 0.75 | 0.91 | 0.71 |
| 124 | 5.74 | Cl 90% | 0.45 | 0.60 | 0.78 | 0.61 |
| 125 | 5.75 | Cl 90% | 0.57 | 0.85 | 0.91 | 0.77 |
| 126 | 5.83 | Cl 91% | 0.51 | 0.88 | 0.78 | 0.72 |
| 127 | 5.84 | Cl 88% | 0.74 | 0.69 | 0.71 | 0.71 |
| 128 | 5.88 | Cl 90% | 0.49 | 0.82 | 0.71 | 0.68 |
| 129 | 5.92 | Cl 89% | 0.36 | 0.61 | 0.87 | 0.61 |
| 130 | 5.97 | Cl 90% | 0.58 | 0.60 | 0.67 | 0.61 |
| 131 | 6.06 | Cl 95% | 0.76 | 1.02 | 0.78 | 0.85 |
| 132 | 6.13 | Cl 94% | 0.89 | 0.36 | 0.91 | 0.72 |
| 133 | 6.19 | Cl 94% | 0.59 | 0.68 | 0.72 | 0.66 |
| 134 | 6.26 | Cl 93% | 0.69 | 0.31 | 0.78 | 0.59 |
| 135 | 6.35 | Cl 92% | 0.74 | 0.64 | 0.74 | 0.71 |
| 136 | 6.47 | Cl 93% | 0.55 | 0.80 | 0.40 | 0.58 |
| 137 | 6.54 | Cl 96% | 0.64 | 0.63 | 0.67 | 0.65 |
| 138 | 6.66 | Cl 95% | 0.79 | 0.46 | 0.68 | 0.65 |
| 139 | 6.73 | Cl 96% | 0.99 | 0.27 | 0.69 | 0.65 |
| 140 | 6.77 | Cl 97% | 0.76 | 0.48 | 0.85 | 0.70 |
| 141 | 7.14 | Cl 95% | 0.03 | 0.19 | 0.69 | 0.30 |
| 142 | 7.32 | Cl 96% | 0.21 | 0.26 | 0.50 | 0.33 |
| 143 | 7.36 | Cl 96% | 0.35 | 0.28 | 0.66 | 0.43 |
| 144 | 7.49 | Cl 96% | 0.36 | 0.19 | 0.39 | 0.31 |
| 145 | 9.69 | Cl 97% | 0.22 | 0.38 | 0.26 | 0.29 |
| 146 | 9.70 | Cl 96% | 0.23 | 0.38 | 0.26 | 0.29 |
| 147 | 9.73 | Cl 97% | 0.46 | 0.48 | 0.34 | 0.43 |
| 148 | 9.79 | Cl 98% | 0.09 | 0.24 | 0.21 | 0.18 |
| 149 | 9.88 | Cl 87% | 0.39 | 0.30 | 0.32 | 0.33 |
| 150 | 9.92 | Cl 82% | 0.54 | 0.21 | 0.37 | 0.37 |
| 151 | 9.94 | Cl 80% | 0.65 | 0.24 | 0.34 | 0.41 |
| 152 | 10.00 | Cl 96% | 0.41 | 0.24 | 0.27 | 0.31 |
| 153 | 10.06 | Cl 79% | 0.58 | 0.20 | 0.34 | 0.38 |
| 154 | 10.08 | Cl 75% | 0.53 | 0.17 | 0.33 | 0.34 |
| 155 | 10.14 | Cl 79% | 0.30 | 0.19 | 0.30 | 0.26 |
| 156 | 10.15 | Cl 78% | 0.45 | 0.53 | 0.27 | 0.42 |
| 157 | 10.18 | Cl 86% | 0.47 | 0.55 | 0.34 | 0.45 |
| 158 | 10.21 | Cl 75% | 0.24 | 0.55 | 0.18 | 0.32 |
| 159 | 10.23 | Cl 75% | 0.24 | 0.50 | 0.06 | 0.26 |
| 160 | 10.24 | Cl 71% | 1.03 | 0.25 | 0.00 | 0.43 |
| 161 | 10.28 | Cl 73% | 0.39 | 0.54 | 0.23 | 0.39 |
| 162 | 10.35 | Cl 76% | 0.57 | 0.32 | 0.55 | 0.48 |
| 163 | 10.38 | Cl 79% | 0.47 | 0.37 | 0.44 | 0.42 |
| 164 | 10.40 | Cl 79% | 0.48 | 0.42 | 0.41 | 0.43 |
| 165 | 10.65 | Cl 98% | 0.97 | 0.10 | 0.48 | 0.52 |
| 166 | 10.73 | Cl 98% | 0.85 | 0.04 | 0.65 | 0.51 |
| 167 | 10.75 | Cl 98% | 1.15 | 0.19 | 0.44 | 0.59 |
| 168 | 10.95 | Cl 100% | 1.88 | 0.20 | −0.03 | 0.68 |

Over the whole mesh, with the branches numbered by frequency at each wave vector:

| Branch | Range (THz) | Mean γ | Its standard deviation | Heat capacity at 300 K (k) | Mostly |
| --- | --- | --- | --- | --- | --- |
| 1 | 0.30i to 0.56 | 5.21 | 5.30 | 0.835 | Pb 68% |
| 2 | 0.14 to 0.60 | 2.96 | 1.72 | 1.000 | Pb 66% |
| 3 | 0.20 to 0.64 | 2.77 | 1.23 | 0.999 | Pb 66% |
| 4 | 0.33 to 0.67 | 2.75 | 1.12 | 0.999 | Pb 68% |
| 5 | 0.39 to 0.72 | 2.26 | 1.03 | 0.999 | Pb 69% |
| 6 | 0.51 to 0.76 | 2.47 | 0.74 | 0.999 | Pb 70% |
| 7 | 0.57 to 0.80 | 2.49 | 0.74 | 0.999 | Pb 70% |
| 8 | 0.65 to 0.83 | 2.63 | 0.65 | 0.999 | Pb 71% |
| 9 | 0.72 to 0.88 | 2.73 | 0.60 | 0.999 | Pb 72% |
| 10 | 0.78 to 0.90 | 2.56 | 0.53 | 0.998 | Pb 71% |
| 11 | 0.83 to 0.91 | 2.56 | 0.51 | 0.998 | Pb 73% |
| 12 | 0.87 to 0.95 | 2.48 | 0.45 | 0.998 | Pb 73% |
| 13 | 0.91 to 0.99 | 2.48 | 0.50 | 0.998 | Pb 72% |
| 14 | 0.94 to 1.01 | 2.37 | 0.43 | 0.998 | Pb 72% |
| 15 | 0.97 to 1.04 | 2.37 | 0.37 | 0.998 | Pb 71% |
| 16 | 0.99 to 1.06 | 2.31 | 0.44 | 0.998 | Pb 71% |
| 17 | 1.02 to 1.10 | 2.30 | 0.35 | 0.998 | Pb 70% |
| 18 | 1.05 to 1.12 | 2.25 | 0.32 | 0.997 | Pb 69% |
| 19 | 1.06 to 1.16 | 2.26 | 0.34 | 0.997 | Pb 69% |
| 20 | 1.10 to 1.18 | 2.20 | 0.31 | 0.997 | Pb 68% |
| 21 | 1.12 to 1.22 | 2.34 | 0.29 | 0.997 | Pb 65% |
| 22 | 1.15 to 1.24 | 2.25 | 0.34 | 0.997 | Pb 65% |
| 23 | 1.18 to 1.30 | 2.22 | 0.32 | 0.997 | Pb 63% |
| 24 | 1.20 to 1.32 | 2.19 | 0.32 | 0.997 | Pb 60% |
| 25 | 1.25 to 1.35 | 2.25 | 0.31 | 0.996 | Pb 56% |
| 26 | 1.28 to 1.37 | 2.24 | 0.26 | 0.996 | Pb 54% |
| 27 | 1.32 to 1.40 | 2.07 | 0.28 | 0.996 | Pb 54% |
| 28 | 1.35 to 1.45 | 2.11 | 0.24 | 0.996 | Pb 51% |
| 29 | 1.37 to 1.47 | 2.07 | 0.24 | 0.996 | Pb 51% |
| 30 | 1.41 to 1.50 | 2.09 | 0.28 | 0.995 | Pb 51% |
| 31 | 1.45 to 1.55 | 2.02 | 0.34 | 0.995 | Pb 46% |
| 32 | 1.49 to 1.57 | 1.89 | 0.28 | 0.995 | Pb 44% |
| 33 | 1.52 to 1.60 | 1.88 | 0.27 | 0.995 | Pb 43% |
| 34 | 1.55 to 1.62 | 1.80 | 0.22 | 0.995 | Cl 45% |
| 35 | 1.58 to 1.65 | 1.85 | 0.23 | 0.994 | Cl 47% |
| 36 | 1.60 to 1.68 | 1.77 | 0.23 | 0.994 | Cl 46% |
| 37 | 1.63 to 1.70 | 1.77 | 0.24 | 0.994 | Cl 47% |
| 38 | 1.65 to 1.74 | 1.75 | 0.25 | 0.994 | Cl 46% |
| 39 | 1.68 to 1.76 | 1.78 | 0.25 | 0.994 | Cl 47% |
| 40 | 1.71 to 1.80 | 1.67 | 0.22 | 0.993 | Cl 47% |
| 41 | 1.74 to 1.83 | 1.63 | 0.22 | 0.993 | Cl 46% |
| 42 | 1.79 to 1.87 | 1.60 | 0.20 | 0.993 | Cl 46% |
| 43 | 1.82 to 1.91 | 1.69 | 0.30 | 0.993 | Cl 49% |
| 44 | 1.87 to 1.96 | 1.63 | 0.27 | 0.992 | Cl 47% |
| 45 | 1.90 to 1.98 | 1.51 | 0.27 | 0.992 | Cl 44% |
| 46 | 1.95 to 2.02 | 1.54 | 0.22 | 0.992 | Pb 46% |
| 47 | 1.98 to 2.05 | 1.47 | 0.26 | 0.991 | Pb 45% |
| 48 | 2.00 to 2.09 | 1.49 | 0.20 | 0.991 | Pb 49% |
| 49 | 2.06 to 2.14 | 1.55 | 0.22 | 0.991 | Pb 46% |
| 50 | 2.10 to 2.18 | 1.53 | 0.16 | 0.990 | Pb 47% |
| 51 | 2.15 to 2.21 | 1.57 | 0.22 | 0.990 | Cl 46% |
| 52 | 2.19 to 2.27 | 1.59 | 0.21 | 0.989 | Cl 47% |
| 53 | 2.25 to 2.35 | 1.68 | 0.19 | 0.989 | Cl 55% |
| 54 | 2.30 to 2.42 | 1.91 | 0.15 | 0.988 | Cl 66% |
| 55 | 2.35 to 2.46 | 1.79 | 0.11 | 0.988 | Cl 60% |
| 56 | 2.37 to 2.48 | 1.77 | 0.10 | 0.987 | Cl 59% |
| 57 | 2.45 to 2.52 | 1.74 | 0.08 | 0.987 | Cl 67% |
| 58 | 2.51 to 2.63 | 1.95 | 0.09 | 0.986 | Cl 57% |
| 59 | 2.69 to 2.77 | 2.20 | 0.08 | 0.984 | Cl 78% |
| 60 | 2.78 to 2.85 | 2.28 | 0.14 | 0.983 | Cl 78% |
| 61 | 2.83 to 2.89 | 1.97 | 0.14 | 0.983 | Cl 84% |
| 62 | 2.87 to 2.93 | 1.89 | 0.19 | 0.982 | Cl 88% |
| 63 | 2.92 to 2.99 | 1.84 | 0.15 | 0.982 | Cl 89% |
| 64 | 2.96 to 3.02 | 1.92 | 0.13 | 0.981 | Cl 90% |
| 65 | 2.99 to 3.09 | 1.90 | 0.14 | 0.980 | Cl 85% |
| 66 | 3.05 to 3.18 | 1.93 | 0.08 | 0.979 | Cl 86% |
| 67 | 3.23 to 3.44 | 1.66 | 0.15 | 0.977 | Cl 85% |
| 68 | 3.33 to 3.49 | 1.70 | 0.16 | 0.975 | Cl 84% |
| 69 | 3.43 to 3.58 | 1.71 | 0.12 | 0.974 | Cl 84% |
| 70 | 3.52 to 3.62 | 1.44 | 0.15 | 0.973 | Cl 87% |
| 71 | 3.58 to 3.70 | 1.46 | 0.09 | 0.972 | Cl 86% |
| 72 | 3.68 to 3.75 | 1.35 | 0.08 | 0.971 | Cl 86% |
| 73 | 3.74 to 3.80 | 1.45 | 0.07 | 0.970 | Cl 83% |
| 74 | 3.77 to 3.94 | 1.39 | 0.18 | 0.969 | Cl 87% |
| 75 | 3.83 to 4.04 | 1.17 | 0.15 | 0.967 | Cl 91% |
| 76 | 4.05 to 4.19 | 1.06 | 0.12 | 0.964 | Cl 90% |
| 77 | 4.17 to 4.24 | 0.73 | 0.11 | 0.963 | Cl 92% |
| 78 | 4.22 to 4.28 | 0.81 | 0.09 | 0.962 | Cl 95% |
| 79 | 4.24 to 4.32 | 0.67 | 0.13 | 0.962 | Cl 95% |
| 80 | 4.28 to 4.36 | 0.71 | 0.10 | 0.961 | Cl 95% |
| 81 | 4.34 to 4.41 | 0.66 | 0.07 | 0.960 | Cl 96% |
| 82 | 4.38 to 4.44 | 0.62 | 0.11 | 0.959 | Cl 95% |
| 83 | 4.41 to 4.47 | 0.74 | 0.10 | 0.959 | Cl 95% |
| 84 | 4.45 to 4.51 | 0.70 | 0.08 | 0.958 | Cl 95% |
| 85 | 4.47 to 4.53 | 0.72 | 0.09 | 0.958 | Cl 96% |
| 86 | 4.49 to 4.56 | 0.70 | 0.08 | 0.957 | Cl 96% |
| 87 | 4.53 to 4.58 | 0.72 | 0.07 | 0.957 | Cl 96% |
| 88 | 4.55 to 4.61 | 0.72 | 0.07 | 0.956 | Cl 96% |
| 89 | 4.59 to 4.64 | 0.79 | 0.07 | 0.956 | Cl 95% |
| 90 | 4.61 to 4.68 | 0.79 | 0.07 | 0.955 | Cl 95% |
| 91 | 4.65 to 4.72 | 0.70 | 0.07 | 0.955 | Cl 95% |
| 92 | 4.67 to 4.75 | 0.70 | 0.06 | 0.954 | Cl 95% |
| 93 | 4.70 to 4.78 | 0.70 | 0.09 | 0.953 | Cl 95% |
| 94 | 4.73 to 4.80 | 0.68 | 0.08 | 0.953 | Cl 95% |
| 95 | 4.75 to 4.82 | 0.71 | 0.06 | 0.952 | Cl 95% |
| 96 | 4.79 to 4.83 | 0.70 | 0.06 | 0.952 | Cl 95% |
| 97 | 4.81 to 4.86 | 0.73 | 0.08 | 0.952 | Cl 94% |
| 98 | 4.84 to 4.90 | 0.75 | 0.07 | 0.951 | Cl 94% |
| 99 | 4.86 to 4.93 | 0.75 | 0.06 | 0.950 | Cl 94% |
| 100 | 4.88 to 4.99 | 0.73 | 0.06 | 0.950 | Cl 93% |
| 101 | 4.93 to 5.02 | 0.71 | 0.06 | 0.949 | Cl 93% |
| 102 | 4.96 to 5.05 | 0.74 | 0.07 | 0.948 | Cl 93% |
| 103 | 5.00 to 5.07 | 0.69 | 0.06 | 0.948 | Cl 93% |
| 104 | 5.04 to 5.10 | 0.65 | 0.07 | 0.947 | Cl 92% |
| 105 | 5.07 to 5.13 | 0.66 | 0.06 | 0.946 | Cl 91% |
| 106 | 5.12 to 5.18 | 0.67 | 0.07 | 0.945 | Cl 91% |
| 107 | 5.14 to 5.21 | 0.69 | 0.06 | 0.945 | Cl 92% |
| 108 | 5.17 to 5.24 | 0.71 | 0.07 | 0.944 | Cl 91% |
| 109 | 5.20 to 5.29 | 0.71 | 0.07 | 0.943 | Cl 92% |
| 110 | 5.24 to 5.33 | 0.68 | 0.07 | 0.943 | Cl 92% |
| 111 | 5.26 to 5.35 | 0.64 | 0.08 | 0.942 | Cl 90% |
| 112 | 5.31 to 5.38 | 0.67 | 0.08 | 0.941 | Cl 89% |
| 113 | 5.33 to 5.42 | 0.71 | 0.06 | 0.941 | Cl 90% |
| 114 | 5.36 to 5.46 | 0.70 | 0.06 | 0.940 | Cl 90% |
| 115 | 5.39 to 5.48 | 0.70 | 0.06 | 0.939 | Cl 90% |
| 116 | 5.42 to 5.51 | 0.69 | 0.06 | 0.939 | Cl 91% |
| 117 | 5.43 to 5.55 | 0.76 | 0.06 | 0.938 | Cl 91% |
| 118 | 5.47 to 5.59 | 0.72 | 0.07 | 0.937 | Cl 90% |
| 119 | 5.52 to 5.61 | 0.71 | 0.07 | 0.936 | Cl 90% |
| 120 | 5.55 to 5.64 | 0.71 | 0.07 | 0.936 | Cl 90% |
| 121 | 5.60 to 5.67 | 0.71 | 0.07 | 0.935 | Cl 89% |
| 122 | 5.64 to 5.69 | 0.71 | 0.07 | 0.934 | Cl 89% |
| 123 | 5.67 to 5.72 | 0.73 | 0.06 | 0.934 | Cl 89% |
| 124 | 5.70 to 5.78 | 0.72 | 0.06 | 0.933 | Cl 90% |
| 125 | 5.72 to 5.81 | 0.75 | 0.05 | 0.932 | Cl 89% |
| 126 | 5.76 to 5.84 | 0.74 | 0.06 | 0.931 | Cl 89% |
| 127 | 5.81 to 5.91 | 0.78 | 0.06 | 0.930 | Cl 89% |
| 128 | 5.86 to 5.92 | 0.78 | 0.06 | 0.929 | Cl 89% |
| 129 | 5.90 to 6.02 | 0.69 | 0.05 | 0.928 | Cl 88% |
| 130 | 5.95 to 6.07 | 0.71 | 0.09 | 0.926 | Cl 90% |
| 131 | 5.99 to 6.12 | 0.78 | 0.09 | 0.925 | Cl 91% |
| 132 | 6.09 to 6.19 | 0.74 | 0.07 | 0.923 | Cl 92% |
| 133 | 6.19 to 6.40 | 0.62 | 0.05 | 0.920 | Cl 94% |
| 134 | 6.23 to 6.48 | 0.58 | 0.05 | 0.919 | Cl 93% |
| 135 | 6.31 to 6.50 | 0.58 | 0.06 | 0.917 | Cl 94% |
| 136 | 6.42 to 6.56 | 0.63 | 0.04 | 0.914 | Cl 94% |
| 137 | 6.54 to 6.68 | 0.62 | 0.03 | 0.912 | Cl 95% |
| 138 | 6.59 to 6.76 | 0.59 | 0.06 | 0.910 | Cl 94% |
| 139 | 6.70 to 6.88 | 0.59 | 0.05 | 0.908 | Cl 95% |
| 140 | 6.76 to 7.04 | 0.47 | 0.11 | 0.904 | Cl 95% |
| 141 | 7.07 to 7.17 | 0.36 | 0.03 | 0.899 | Cl 95% |
| 142 | 7.18 to 7.32 | 0.36 | 0.04 | 0.895 | Cl 96% |
| 143 | 7.27 to 7.39 | 0.43 | 0.05 | 0.893 | Cl 96% |
| 144 | 7.35 to 7.51 | 0.30 | 0.02 | 0.890 | Cl 95% |
| 145 | 9.67 to 9.69 | 0.28 | 0.01 | 0.822 | Cl 96% |
| 146 | 9.69 to 9.70 | 0.28 | 0.01 | 0.822 | Cl 96% |
| 147 | 9.72 to 9.74 | 0.42 | 0.01 | 0.820 | Cl 97% |
| 148 | 9.78 to 9.79 | 0.16 | 0.01 | 0.819 | Cl 98% |
| 149 | 9.81 to 9.89 | 0.36 | 0.01 | 0.817 | Cl 92% |
| 150 | 9.86 to 9.92 | 0.36 | 0.02 | 0.815 | Cl 91% |
| 151 | 9.92 to 9.96 | 0.31 | 0.02 | 0.814 | Cl 92% |
| 152 | 9.99 to 10.04 | 0.33 | 0.04 | 0.811 | Cl 86% |
| 153 | 10.03 to 10.08 | 0.33 | 0.05 | 0.810 | Cl 84% |
| 154 | 10.08 to 10.13 | 0.38 | 0.06 | 0.808 | Cl 80% |
| 155 | 10.10 to 10.18 | 0.40 | 0.05 | 0.807 | Cl 78% |
| 156 | 10.15 to 10.22 | 0.43 | 0.02 | 0.805 | Cl 77% |
| 157 | 10.17 to 10.24 | 0.42 | 0.03 | 0.804 | Cl 77% |
| 158 | 10.21 to 10.29 | 0.34 | 0.04 | 0.803 | Cl 76% |
| 159 | 10.23 to 10.32 | 0.35 | 0.05 | 0.802 | Cl 76% |
| 160 | 10.26 to 10.35 | 0.38 | 0.03 | 0.801 | Cl 74% |
| 161 | 10.28 to 10.45 | 0.36 | 0.03 | 0.799 | Cl 86% |
| 162 | 10.32 to 10.51 | 0.41 | 0.02 | 0.797 | Cl 88% |
| 163 | 10.35 to 10.53 | 0.43 | 0.02 | 0.797 | Cl 87% |
| 164 | 10.38 to 10.57 | 0.44 | 0.01 | 0.795 | Cl 88% |
| 165 | 10.65 to 10.78 | 0.50 | 0.01 | 0.788 | Cl 86% |
| 166 | 10.73 to 10.91 | 0.52 | 0.01 | 0.784 | Cl 87% |
| 167 | 10.75 to 10.94 | 0.59 | 0.00 | 0.783 | Cl 87% |
| 168 | 10.95 to 11.21 | 0.73 | 0.03 | 0.775 | Cl 87% |

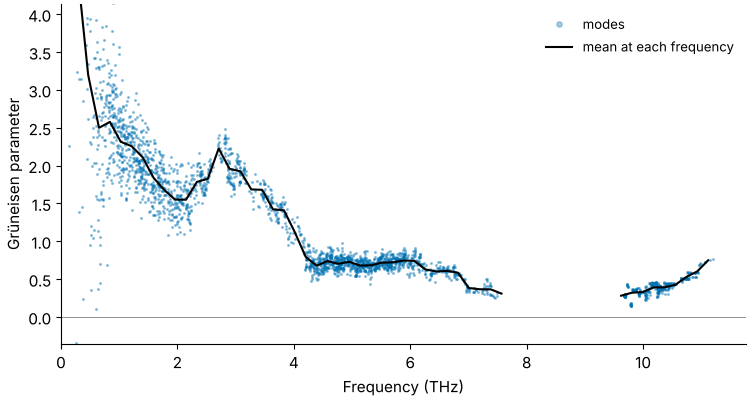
The volume Grüneisen parameters of 2,500 modes of S11 picked at random from the mesh, of which 19 lie outside the plot. A positive one softens as the crystal swells. Modes with a negative one hold 0.1% of the heat capacity at 300 K.

#### Expansion to first order

Warming at a fixed cell builds up a thermal pressure, positive in compression, whose slope with temperature is Σ c·γᵢ/V over the modes, where c is a mode's heat capacity. Letting the cell yield turns that into α = S·Σ c·γ/V. At 300 K, Cv = 2.8256 k per atom and V = 26.387 Å³ per atom, so Cv/V = 1.4785 MPa/K.

| Direction | γ, weighted by heat capacity | Thermal pressure's slope (MPa/K) | α (10⁻⁶/K) |
| --- | --- | --- | --- |
| xx | 1.088 | 1.609 | 13.70 |
| yy | 1.225 | 1.811 | 21.81 |
| zz | 1.519 | 2.246 | 50.73 |
| yz | 0.086 | 0.128 | 14.74 |
| xz | −0.151 | −0.223 | −9.68 |
| xy | 0.128 | 0.190 | 36.03 |

The first three add up to a volume coefficient of 86.2×10⁻⁶/K, and the shears are engineering strains. The tensor's principal values are −2.0, 35.8, 52.5×10⁻⁶/K. Zero-point motion alone swells the static cell by 0.63% in volume. The heat capacity at constant pressure adds T·V·α·C·α, which is 0.1069 k per atom at 300 K.

| T (K) | γ = αBV/Cv | α along a (10⁻⁶/K) | along b | along c | α volume | Volume over the static one (%) | Cp (J/(K mol of atoms)) |
| --- | --- | --- | --- | --- | --- | --- | --- |
| 30 | 2.105 | −0.63 | 10.27 | 32.05 | 38.14 | 0.685 | 6.143 |
| 40 | 1.939 | 0.82 | 12.81 | 37.00 | 46.99 | 0.728 | 8.231 |
| 50 | 1.801 | 2.21 | 15.04 | 40.39 | 53.89 | 0.778 | 10.177 |
| 75 | 1.573 | 5.19 | 19.32 | 45.26 | 65.70 | 0.929 | 14.250 |
| 100 | 1.450 | 7.46 | 22.01 | 47.60 | 72.72 | 1.103 | 17.170 |
| 125 | 1.377 | 9.17 | 23.69 | 48.81 | 77.13 | 1.290 | 19.227 |
| 150 | 1.332 | 10.44 | 24.78 | 49.49 | 80.02 | 1.487 | 20.693 |
| 200 | 1.281 | 12.10 | 26.04 | 50.13 | 83.41 | 1.897 | 22.560 |
| 250 | 1.255 | 13.06 | 26.69 | 50.40 | 85.20 | 2.319 | 23.661 |
| 300 | 1.240 | 13.65 | 27.07 | 50.54 | 86.24 | 2.747 | 24.382 |
| 350 | 1.231 | 14.03 | 27.30 | 50.62 | 86.90 | 3.180 | 24.899 |
| 400 | 1.225 | 14.29 | 27.46 | 50.67 | 87.34 | 3.616 | 25.298 |
| 450 | 1.221 | 14.47 | 27.57 | 50.70 | 87.65 | 4.054 | 25.625 |
| 500 | 1.218 | 14.60 | 27.65 | 50.72 | 87.87 | 4.492 | 25.906 |
| 600 | 1.214 | 14.78 | 27.75 | 50.75 | 88.17 | 5.373 | 26.383 |

Under 30 K the mesh is too coarse for the few modes that count. By 700 K the strain from warming has passed 1.7% in the mean or 3% in one direction, and a theory of first order gives no value.

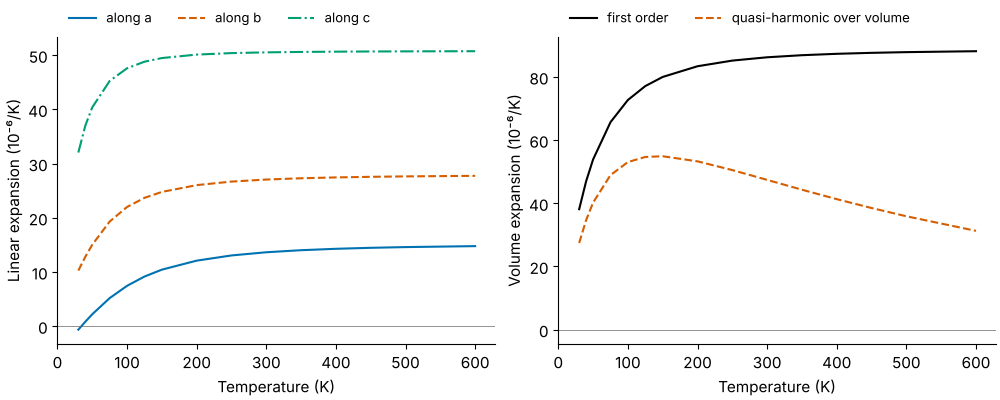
The coefficients of thermal expansion of S11, along the conventional cell's axes to first order (left) and of its volume (right). The first-order curves end before the strain from warming passes 1.7% in the mean or 3% in one direction. The quasi-harmonic curve ends where its least free energy leaves the volumes in the fit, or at 1,000 K.

#### The quasi-harmonic approximation over volume

At each of these volumes the cell's shape and the atoms were relaxed in the static potential, and the phonons were calculated again. Energies are in meV per atom, the static one being measured from the static minimum.

| Change (%) | Volume (Å³/atom) | Static energy | Static pressure (GPa) | Lowest mode (THz) | Mean (THz) | Phonons' free energy at 0 K | 300 K | 600 K | 900 K | In the fit |
| --- | --- | --- | --- | --- | --- | --- | --- | --- | --- | --- |
| −3.5 | 25.464 | 2.42 | 0.884 | 0.25i | 4.648 | 28.84 | −40.22 | −191.60 | −382.72 | no |
| −2.0 | 25.859 | 0.75 | 0.471 | 0.26i | 4.589 | 28.47 | −41.60 | −194.27 | −386.70 | yes |
| −1.0 | 26.123 | 0.18 | 0.225 | 0.28i | 4.547 | 28.21 | −42.73 | −196.48 | −389.99 | yes |
| 0.0 | 26.387 | 0.00 | 0.000 | 0.30i | 4.511 | 27.98 | −43.66 | −198.28 | −392.68 | yes |
| 1.0 | 26.651 | 0.17 | −0.200 | 0.30i | 4.479 | 27.79 | −44.42 | −199.77 | −394.89 | yes |
| 2.0 | 26.915 | 0.65 | −0.390 | 0.30i | 4.450 | 27.60 | −45.14 | −201.17 | −396.98 | yes |
| 3.5 | 27.311 | 1.92 | −0.637 | 0.31i | 4.412 | 27.37 | −46.01 | −202.85 | −399.49 | yes |
| 5.0 | 27.706 | 3.77 | −0.850 | 0.33i | 4.367 | 27.09 | −47.33 | −205.41 | −403.28 | no |
| 7.0 | 28.234 | 6.94 | −1.061 | 0.34i | 4.319 | 26.80 | −48.95 | −208.58 | −407.99 | no |
| 9.5 | 28.894 | 11.73 | −1.256 | 0.34i | 4.274 | 26.51 | −50.43 | −211.43 | −412.21 | no |

Modes that are imaginary or under 0.1 THz are left out of the sums, and take their entropy with them. So the fit uses the longest run of volumes round the static one in which a real lowest mode keeps a third of its frequency, the share that is left out changes by under 0.05%, the cell relaxed, and the results lie on smooth curves.

The static energy is fitted by a third-order Birch–Murnaghan curve, which gives the calculated pressures within 0.01 GPa, and the phonons' free energy by a parabola, which misses it at 300 K by at most 0.043 meV per atom. Their sum F is least at the equilibrium volume. There B = V·∂²F/∂V², α = (∂s/∂V)/B with s the entropy, and Cp = Cv + T·V·B·α².

| T (K) | Volume (Å³/atom) | B (GPa) | α volume (10⁻⁶/K) | The same to first order | Cp (J/(K mol of atoms)) |
| --- | --- | --- | --- | --- | --- |
| 0 | 26.5454 | 21.7 | 0.0 | 0.0 | 0.000 |
| 50 | 26.5734 | 22.0 | 40.2 | 53.9 | 10.204 |
| 75 | 26.6035 | 22.3 | 48.9 | 65.7 | 14.242 |
| 100 | 26.6376 | 22.6 | 53.1 | 72.7 | 17.115 |
| 125 | 26.6735 | 22.9 | 54.7 | 77.1 | 19.117 |
| 150 | 26.7101 | 23.2 | 54.9 | 80.0 | 20.524 |
| 200 | 26.7827 | 23.9 | 53.3 | 83.4 | 22.263 |
| 250 | 26.8524 | 24.7 | 50.5 | 85.2 | 23.226 |
| 300 | 26.9184 | 25.5 | 47.4 | 86.2 | 23.802 |
| 350 | 26.9801 | 26.3 | 44.3 | 86.9 | 24.168 |
| 400 | 27.0378 | 27.2 | 41.3 | 87.3 | 24.411 |
| 450 | 27.0918 | 28.0 | 38.5 | 87.7 | 24.580 |
| 500 | 27.1423 | 29.0 | 35.9 | 87.9 | 24.699 |
| 600 | 27.2333 | 30.9 | 31.3 | 88.2 | 24.850 |

By 700 K the least free energy has left the volumes in the fit, and no value is given.

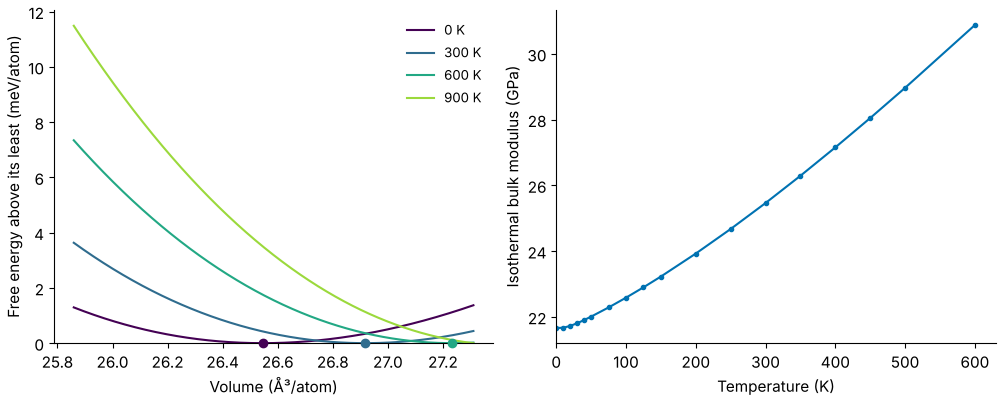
The fitted quasi-harmonic free energy of S11 against volume, each curve measured from its own lowest value, with a dot on each minimum that lies inside the range (left). The bulk modulus is the curvature at the minimum (right).

#### Error bars

The first-order calculation was repeated with a supercell of 224 atoms, a mesh of 8×6×2 and strains of ±1.0%. Its lowest mode is 0.28i THz. At 300 K the two runs give the following.

| Run | α along a (10⁻⁶/K) | along b | along c | α volume | γ = αBV/Cv | Static B (GPa) | Cp (J/(K mol of atoms)) | Entropy (J/(K mol of atoms)) |
| --- | --- | --- | --- | --- | --- | --- | --- | --- |
| Main | 13.65 | 27.07 | 50.54 | 86.24 | 1.24 | 21.26 | 24.38 | 40.46 |
| Repeated | 6.66 | 28.26 | 48.67 | 84.43 | 1.22 | 21.30 | 24.36 | 40.43 |

The fit over volume was repeated without an outer volume.

| Fit | B (GPa) | α volume (10⁻⁶/K) |
| --- | --- | --- |
| All volumes | 25.46 | 47.42 |
| Without the smallest | 24.19 | 50.40 |
| Without the largest | 26.87 | 42.40 |

| Value | Source | Arithmetic | Change |
| --- | --- | --- | --- |
| Volume expansion, first order (10⁻⁶/K) | supercell, mesh and strain | 84.43 − 86.24 | −1.81 |
| Volume expansion, first order (10⁻⁶/K) | the two theories | 47.42 − 86.24 | −38.82 |
| Volume expansion, quasi-harmonic over volume (10⁻⁶/K) | the two theories | 86.24 − 47.42 | 38.82 |
| Volume expansion, quasi-harmonic over volume (10⁻⁶/K) | the fit's range | 42.40 − 47.42 | −5.02 |
| Grüneisen parameter, αBV/Cv | supercell, mesh and strain | 1.22 − 1.24 | −0.02 |
| Grüneisen parameter, αBV/Cv | the two theories | −38.82 × 0.0144, which is BV/Cv in 10⁶ K | −0.56 |
| Cp (J/(K mol of atoms)) | supercell, mesh and strain | 24.36 − 24.38 | −0.02 |
| Cp (J/(K mol of atoms)) | the expansion's bar | 2 × 38.86/90.34 × 0.89, which is Cp − Cv; 90.34 is the sum of the principal expansions without their signs | 0.77 |
| Vibrational entropy (J/(K mol of atoms)) | supercell, mesh and strain | 40.43 − 40.46 | −0.03 |
| Static bulk modulus (GPa) | supercell, mesh and strain | 21.30 − 21.26 | 0.04 |
| Bulk modulus, quasi-harmonic over volume (GPa) | the fit's range | 26.87 − 25.46 | 1.41 |

A value's bar is the root of the sum of the squares of its changes, and at least one in the last place that is printed.

### The polymorph's values

| At 300 K | Value | Error bar | The bar covers |
| --- | --- | --- | --- |
| Volume expansion, first order (10⁻⁶/K) | 86.2 | ±38.9 | supercell, mesh and strain; the two theories |
| Volume expansion, quasi-harmonic over volume (10⁻⁶/K) | 47.4 | ±39.1 | the two theories; the fit's range |
| Grüneisen parameter, αBV/Cv | 1.24 | ±0.56 | supercell, mesh and strain; the two theories |
| Cp (J/(K mol of atoms)) | 24.38 | ±0.77 | supercell, mesh and strain; the expansion's bar |
| Vibrational entropy (J/(K mol of atoms)) | 40.46 | ±0.03 | supercell, mesh and strain |
| Static bulk modulus (GPa) | 21.3 | ±0.1 | supercell, mesh and strain |
| Bulk modulus, quasi-harmonic over volume (GPa) | 25.5 | ±1.4 | the fit's range |
| Cp (J/(g K)) | 0.291 | ±0.009 | supercell, mesh and strain; the expansion's bar |
| Debye temperature of the hot limit, from the mean square frequency (K) | 334 | not calculated | nothing |

The linear expansion of S11 at 300 K, to first order and in 10⁻⁶/K, is:

| Run | Along a | Along b | Along c | Least principal value | Middle | Greatest |
| --- | --- | --- | --- | --- | --- | --- |
| Main | 13.6 | 27.1 | 50.5 | −2.0 | 35.8 | 52.5 |
| Repeated with other settings | 6.7 | 28.3 | 48.7 | 1.4 | 25.7 | 57.3 |

As a test, six supercells were drawn from the harmonic phonons' own distribution of displacements, with zero-point motion. This is the rms force that the harmonic constants miss in them, as a share of the whole, at the first of 100, 300 and 600 K where it passes 40%. A large share need not shift an element's mean frequency much.

| T (K) | All atoms of S11 | Cl | Pt | Pb |
| --- | --- | --- | --- | --- |
| 300 | 38% | 39% | 20% | 51% |
| 600 | 46% | 47% | 27% | 59% |

No bar covers anharmonicity beyond the quasi-harmonic level or the functional's error. Over all directions, the two runs' linear expansions of S11 differ by up to 27.4 × 10⁻⁶/K, or 50% of the range of the main run's principal values, so the anisotropy isn't resolved. With the force constants interpolated between the supercell's own wave vectors, S11 has imaginary modes down to 0.31i THz, which are left out of any sum that meets them. At q = (−1/4, −1/8, 3/8) in the conventional cell's reciprocal axes, interpolation gives 0.31i THz, and a supercell that holds that wave vector gives 0.31 THz. So that mode is an artefact of the interpolation. False softness tends to overstate the atoms' thermal motion, and makes other values that hang on the lowest modes less sure. In S11 46% of the rms force at 600 K isn't harmonic, so its values at that temperature and above are rough. For Pb in S11 51% of the rms force isn't harmonic at 300 K, so that element's motion is rough from there. No separate long-range electric term is added to the phonons, so the splitting of longitudinal from transverse optical modes is missing at Γ and rough near it. Values above room temperature assume that the phase survives.

The route over volume fits a parabola to the phonons' free energy and entropy. On the same volumes, other polynomials give:

| T (K) | Fit | Volume expansion (10⁻⁶/K) | Bulk modulus (GPa) |
| --- | --- | --- | --- |
| 300 | Parabola, as above | 47.4 | 25.5 |
| 300 | Cubic | 52.4 | 22.8 |
| 300 | Quartic | 52.9 | 23.5 |

So these quasi-harmonic values hang on the fit's order, which no bar covers. The higher orders also follow the noise more, so they don't replace the parabola's.

The quasi-harmonic bulk modulus rises on warming here, which is suspect. The scan over volume keeps the shape of least static energy at each volume, and not that of least free energy. In another structure, where that was tested by freeing all six strains, it had left the expansion above 300 K too low. So the quasi-harmonic values are rough, most of all when hot.



## Powder patterns and thermal motion of polymorph S11

DFT here is VASP in r²SCAN+rVV10.

The phonons here are calculated in the learned interatomic potential that was used for the structure search.

A powder pattern is how a laboratory would recognise the phase. The lines' places follow from the cell by Bragg's law, λ = 2d sin θ, and their strengths from the structure factor F = Σ f·exp(−2π² g·U·g)·exp(2πi g·r), summed over the atoms. Here g is the reciprocal vector of length 1/d, r an atom's place, U its tensor of mean square displacements, and f its scattering strength. For X-rays f starts at the atomic number and falls with sin θ/λ, and for neutrons it's a fixed length, which doesn't grow with the atomic number. Both come from standard tables for neutral, natural atoms. The wavelength is set to λ = 1.5406 Å (copper Kα₁) throughout.

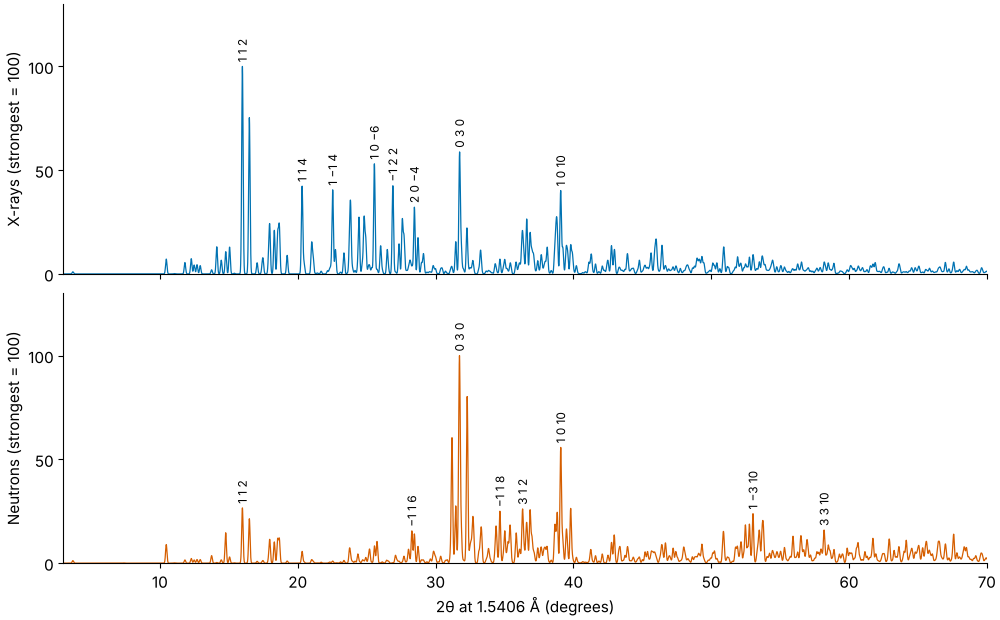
The calculated powder pattern of S11, for X-rays (top) and neutrons (bottom). Lines are given a full width of 0.12°, and some strong peaks are labelled, in the conventional cell of S11, by the reflection that adds the most at their top.

### Polymorph S11

DFT's static cell, in P1, has a = 7.553, b = 8.495 and c = 23.621 Å, with α = 88.9°, β = 87.9° and γ = 81.1°. The thermal strain comes from the learned potential's phonons in twelve strained cells. To first order it is the elastic compliance times Σ E·γ/V, where E is a mode's energy with its zero-point part, γ its Grüneisen tensor and V the volume. At 300 K that gives 0.51%, 0.87% and 1.53% along a, b and c. The cell then has a = 7.591, b = 8.569 and c = 23.983 Å, with α = 88.6°, β = 88.1° and γ = 80.5°, which is 2.8% larger in volume. The fractional coordinates are left as DFT's.

#### Thermal motion

An atom of mass m has U = Σ E·e·e*/(m·ω²), averaged over the mesh's wave vectors and summed over the branches, where E is a mode's energy with its zero-point part and e the atom's part of its eigenvector. These come from the learned potential's harmonic phonons, on a mesh of 10×10×4. A finite mesh misses a little of the longest waves' motion. At 300 K the distinct sites have the following, in Å², with B = 8π²U for the mean.

| Element and Wyckoff letter | x | y | z | Least U | Middle | Greatest | Mean U | B |
| --- | --- | --- | --- | --- | --- | --- | --- | --- |
| Cl a | 0.0174 | 0.9249 | 0.8095 | 0.0192 | 0.0236 | 0.0392 | 0.0273 | 2.16 |
| Cl a | 0.7141 | 0.7811 | 0.9144 | 0.0182 | 0.0266 | 0.0396 | 0.0281 | 2.22 |
| Cl a | 0.3264 | 0.2300 | 0.6772 | 0.0140 | 0.0235 | 0.0385 | 0.0253 | 2.00 |
| Cl a | 0.0384 | 0.1178 | 0.5727 | 0.0242 | 0.0303 | 0.0395 | 0.0314 | 2.48 |
| Cl a | 0.3667 | 0.1334 | 0.8475 | 0.0224 | 0.0292 | 0.0332 | 0.0282 | 2.23 |
| Cl a | 0.7168 | 0.8642 | 0.6010 | 0.0184 | 0.0222 | 0.0507 | 0.0304 | 2.40 |
| Cl a | 0.5556 | 0.0876 | 0.9947 | 0.0206 | 0.0253 | 0.0359 | 0.0273 | 2.15 |
| Cl a | 0.4720 | 0.8822 | 0.7334 | 0.0261 | 0.0309 | 0.0389 | 0.0319 | 2.52 |
| Cl a | 0.9540 | 0.4726 | 0.6572 | 0.0129 | 0.0197 | 0.0521 | 0.0283 | 2.23 |
| Cl a | 0.0838 | 0.5224 | 0.8826 | 0.0168 | 0.0242 | 0.0494 | 0.0301 | 2.38 |
| Cl a | 0.8563 | 0.2308 | 0.8938 | 0.0177 | 0.0252 | 0.0393 | 0.0274 | 2.16 |
| Cl a | 0.4846 | 0.4914 | 0.9259 | 0.0168 | 0.0251 | 0.0332 | 0.0250 | 1.98 |
| Cl a | 0.2260 | 0.5507 | 0.7509 | 0.0196 | 0.0220 | 0.0538 | 0.0318 | 2.51 |
| Cl a | 0.1816 | 0.7717 | 0.6314 | 0.0140 | 0.0231 | 0.0383 | 0.0252 | 1.99 |
| Cl a | 0.7988 | 0.1362 | 0.7072 | 0.0185 | 0.0227 | 0.0506 | 0.0306 | 2.42 |
| Cl a | 0.8459 | 0.4853 | 0.0004 | 0.0181 | 0.0341 | 0.0434 | 0.0318 | 2.51 |
| Cl a | 0.2837 | 0.4519 | 0.5572 | 0.0194 | 0.0222 | 0.0539 | 0.0318 | 2.51 |
| Cl a | 0.7246 | 0.5263 | 0.8073 | 0.0176 | 0.0291 | 0.0446 | 0.0304 | 2.40 |
| Cl a | 0.5552 | 0.5285 | 0.6512 | 0.0130 | 0.0197 | 0.0531 | 0.0286 | 2.26 |
| Cl a | 0.1971 | 0.8830 | 0.9527 | 0.0231 | 0.0325 | 0.0355 | 0.0303 | 2.40 |
| Cl a | 0.9538 | 0.8934 | 0.3191 | 0.0230 | 0.0337 | 0.0537 | 0.0368 | 2.90 |
| Cl a | 0.6626 | 0.7728 | 0.4211 | 0.0162 | 0.0235 | 0.0371 | 0.0256 | 2.02 |
| Cl a | 0.3743 | 0.2139 | 0.1745 | 0.0165 | 0.0313 | 0.0349 | 0.0276 | 2.18 |
| Cl a | 0.1063 | 0.1047 | 0.0679 | 0.0270 | 0.0343 | 0.0485 | 0.0366 | 2.89 |
| Cl a | 0.3080 | 0.1225 | 0.3529 | 0.0216 | 0.0261 | 0.0926 | 0.0468 | 3.70 |
| Cl a | 0.7404 | 0.8641 | 0.1025 | 0.0214 | 0.0262 | 0.0791 | 0.0422 | 3.34 |
| Cl a | 0.4946 | 0.0796 | 0.4996 | 0.0179 | 0.0226 | 0.0434 | 0.0279 | 2.21 |
| Cl a | 0.5267 | 0.8961 | 0.2485 | 0.0192 | 0.0254 | 0.0405 | 0.0284 | 2.24 |
| Cl a | 0.0095 | 0.4733 | 0.1410 | 0.0164 | 0.0222 | 0.0431 | 0.0272 | 2.15 |
| Cl a | 0.0389 | 0.5168 | 0.3925 | 0.0151 | 0.0222 | 0.0413 | 0.0262 | 2.07 |
| Cl a | 0.8049 | 0.2240 | 0.3949 | 0.0158 | 0.0287 | 0.0529 | 0.0325 | 2.56 |
| Cl a | 0.4349 | 0.4799 | 0.4231 | 0.0151 | 0.0243 | 0.0729 | 0.0374 | 2.95 |
| Cl a | 0.6075 | 0.5011 | 0.1740 | 0.0170 | 0.0254 | 0.0569 | 0.0331 | 2.61 |
| Cl a | 0.2459 | 0.7623 | 0.1403 | 0.0160 | 0.0323 | 0.0529 | 0.0337 | 2.66 |
| Cl a | 0.2345 | 0.5210 | 0.2542 | 0.0181 | 0.0378 | 0.0491 | 0.0350 | 2.76 |
| Cl a | 0.7827 | 0.4707 | 0.5054 | 0.0196 | 0.0337 | 0.0455 | 0.0329 | 2.60 |
| Cl a | 0.3770 | 0.4514 | 0.0615 | 0.0169 | 0.0266 | 0.0400 | 0.0279 | 2.20 |
| Cl a | 0.6937 | 0.5317 | 0.3112 | 0.0199 | 0.0256 | 0.0506 | 0.0320 | 2.53 |
| Cl a | 0.8870 | 0.1096 | 0.2017 | 0.0213 | 0.0293 | 0.0341 | 0.0282 | 2.23 |
| Cl a | 0.1526 | 0.8693 | 0.4585 | 0.0205 | 0.0278 | 0.0302 | 0.0262 | 2.07 |
| Pt a | 0.7848 | 0.5058 | 0.9041 | 0.0132 | 0.0160 | 0.0209 | 0.0167 | 1.32 |
| Pt a | 0.2546 | 0.5009 | 0.6541 | 0.0112 | 0.0121 | 0.0230 | 0.0154 | 1.22 |
| Pt a | 0.7378 | 0.4984 | 0.4077 | 0.0123 | 0.0155 | 0.0227 | 0.0168 | 1.33 |
| Pt a | 0.3070 | 0.4885 | 0.1576 | 0.0124 | 0.0173 | 0.0201 | 0.0166 | 1.31 |
| Pb a | 0.8312 | 0.8042 | 0.7127 | 0.0234 | 0.0265 | 0.0378 | 0.0292 | 2.31 |
| Pb a | 0.6816 | 0.1983 | 0.5943 | 0.0232 | 0.0269 | 0.0389 | 0.0296 | 2.34 |
| Pb a | 0.4555 | 0.7584 | 0.5296 | 0.0246 | 0.0271 | 0.0352 | 0.0290 | 2.29 |
| Pb a | 0.0602 | 0.2458 | 0.7785 | 0.0257 | 0.0288 | 0.0432 | 0.0326 | 2.57 |
| Pb a | 0.3595 | 0.8030 | 0.8398 | 0.0221 | 0.0304 | 0.0397 | 0.0308 | 2.43 |
| Pb a | 0.2129 | 0.2107 | 0.9622 | 0.0222 | 0.0360 | 0.0448 | 0.0343 | 2.71 |
| Pb a | 0.8797 | 0.7731 | 0.2150 | 0.0217 | 0.0326 | 0.0380 | 0.0308 | 2.43 |
| Pb a | 0.7535 | 0.1896 | 0.0947 | 0.0271 | 0.0292 | 0.0475 | 0.0346 | 2.73 |
| Pb a | 0.4941 | 0.7748 | 0.0230 | 0.0278 | 0.0314 | 0.0418 | 0.0337 | 2.66 |
| Pb a | 0.5817 | 0.2034 | 0.2768 | 0.0274 | 0.0336 | 0.0541 | 0.0384 | 3.03 |
| Pb a | 0.2986 | 0.7968 | 0.3483 | 0.0270 | 0.0296 | 0.0570 | 0.0379 | 2.99 |
| Pb a | 0.1508 | 0.2058 | 0.4662 | 0.0209 | 0.0309 | 0.0356 | 0.0291 | 2.30 |

| T (K) | Mean U of Cl | Mean U of Pt | Mean U of Pb |
| --- | --- | --- | --- |
| 0 | 0.0040 | 0.0012 | 0.0021 |
| 100 | 0.0111 | 0.0056 | 0.0110 |
| 200 | 0.0207 | 0.0110 | 0.0217 |
| 300 | 0.0306 | 0.0164 | 0.0325 |
| 400 | 0.0406 | 0.0218 | 0.0433 |
| 600 | 0.0607 | 0.0327 | 0.0649 |
| 900 | 0.0909 | 0.0490 | 0.0973 |

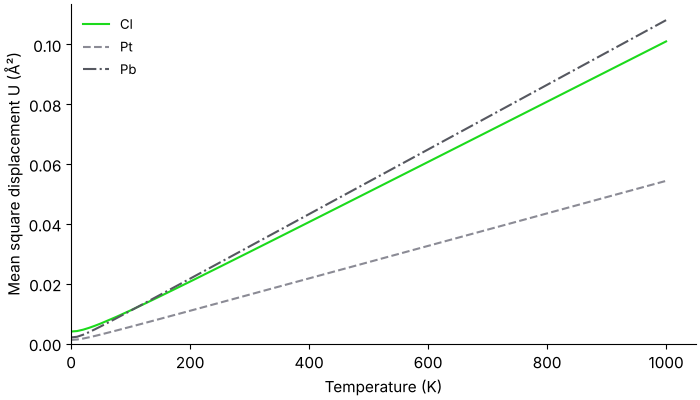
The harmonic mean square displacement along one direction in S11, averaged over directions and over each element's atoms. What remains at 0 K is zero-point motion.

#### The strongest X-ray line, worked through

For 1 1 2, d = 5.5395 Å, so 2θ = 15.99° and sin θ/λ = 0.0903 per Å. Each element's sum is over its atoms in the calculated cell of 56, and holds their phases and thermal factors.

| Element | f (electrons) | Sum, real part | Imaginary part |
| --- | --- | --- | --- |
| Cl | 15.52 | 0.791 | 0.655 |
| Pt | 74.78 | 3.410 | 1.907 |
| Pb | 78.37 | 2.880 | 3.927 |

Adding f times each sum gives |F| = 674.6 electrons. The line's strength is |F|² times the number of equivalent reflections, 2, times the Lorentz and polarisation factor (1 + cos²2θ)/(sin²θ·cos θ) = 100.5. Neutrons have the same form without the factor 1 + cos²2θ.

#### Lines

From 2θ = 3.1° to 70°, 565 distinct reflections reach 1% of the strongest for X-rays or for neutrons. These are the 150 strongest. Reflections that overlap are listed apart.

| h k l | d (Å) | 2θ (°) | Equivalents | X-ray F (electrons) | X-ray strength (strongest = 100) | Neutron F (fm) | Neutron strength (strongest = 100) |
| --- | --- | --- | --- | --- | --- | --- | --- |
| 0 1 0 | 8.4497 | 10.46 | 2 | 119.8 | 7.5 | 35.6 | 10.2 |
| 1 0 0 | 7.4841 | 11.82 | 2 | 118.7 | 5.7 | 16.6 | 1.8 |
| 1 0 1 | 7.2050 | 12.27 | 2 | 142.8 | 7.7 | 20.8 | 2.6 |
| 1 0 −2 | 6.2646 | 14.13 | 2 | 219.7 | 13.6 | 9.1 | 0.4 |
| 1 1 0 | 6.1240 | 14.45 | 2 | 160.1 | 6.9 | 20.6 | 1.8 |
| 0 0 4 | 5.9914 | 14.77 | 2 | 123.3 | 3.9 | 60.8 | 15.1 |
| 1 1 1 | 5.9885 | 14.78 | 2 | 167.9 | 7.3 | 20.3 | 1.7 |
| 1 1 −1 | 5.8797 | 15.06 | 2 | 232.2 | 13.4 | 29.3 | 3.4 |
| 1 1 2 | 5.5395 | 15.99 | 2 | 674.6 | 100.0 | 91.3 | 29.1 |
| 1 0 −3 | 5.3825 | 16.46 | 2 | 179.0 | 6.6 | 25.4 | 2.1 |
| 1 1 −2 | 5.3706 | 16.49 | 2 | 595.9 | 73.2 | 83.2 | 22.8 |
| 1 −1 0 | 5.1949 | 17.05 | 2 | 170.6 | 5.6 | 18.1 | 1.0 |
| −1 1 1 | 5.0677 | 17.49 | 2 | 185.2 | 6.3 | 19.8 | 1.2 |
| 1 1 3 | 4.9524 | 17.90 | 2 | 217.7 | 8.3 | 27.9 | 2.2 |
| 0 1 4 | 4.9322 | 17.97 | 2 | 356.2 | 21.9 | 66.6 | 12.3 |
| 0 1 −4 | 4.8438 | 18.30 | 2 | 362.6 | 21.9 | 66.1 | 11.7 |
| 1 −1 2 | 4.7817 | 18.54 | 2 | 297.2 | 14.3 | 67.1 | 11.8 |
| 1 1 −3 | 4.7730 | 18.57 | 2 | 202.9 | 6.7 | 22.1 | 1.3 |
| −1 1 2 | 4.7510 | 18.66 | 2 | 333.5 | 17.8 | 62.9 | 10.2 |
| 1 0 4 | 4.7465 | 18.68 | 2 | 184.7 | 5.4 | 33.2 | 2.8 |
| 1 0 −4 | 4.6109 | 19.23 | 2 | 249.0 | 9.3 | 22.0 | 1.2 |
| 1 1 4 | 4.3669 | 20.32 | 2 | 544.9 | 39.8 | 53.2 | 6.2 |
| −1 1 3 | 4.3375 | 20.46 | 2 | 198.6 | 5.2 | 17.5 | 0.7 |
| 0 2 0 | 4.2248 | 21.01 | 2 | 348.9 | 15.2 | 30.4 | 1.9 |
| 1 1 −4 | 4.2032 | 21.12 | 2 | 250.1 | 7.7 | 19.9 | 0.8 |
| 1 −1 4 | 3.9423 | 22.54 | 2 | 613.5 | 40.7 | 23.5 | 1.0 |
| −1 1 4 | 3.9079 | 22.74 | 2 | 338.3 | 12.2 | 5.4 | 0.1 |
| 1 2 2 | 3.8060 | 23.35 | 2 | 324.3 | 10.6 | 30.1 | 1.5 |
| 2 0 0 | 3.7420 | 23.76 | 2 | 386.3 | 14.5 | 67.6 | 7.4 |
| 1 2 −2 | 3.7301 | 23.84 | 2 | 571.2 | 31.4 | 42.2 | 2.9 |
| 0 1 6 | 3.6382 | 24.45 | 2 | 549.0 | 27.5 | 15.2 | 0.4 |
| 0 1 −6 | 3.5847 | 24.82 | 2 | 554.2 | 27.2 | 8.9 | 0.1 |
| 1 0 6 | 3.5681 | 24.93 | 2 | 439.9 | 16.9 | 46.1 | 3.1 |
| 2 1 2 | 3.5291 | 25.21 | 2 | 205.2 | 3.6 | 71.6 | 7.4 |
| 0 2 4 | 3.4843 | 25.54 | 2 | 427.6 | 15.2 | 6.2 | 0.1 |
| 1 0 −6 | 3.4811 | 25.57 | 2 | 705.4 | 41.3 | 82.1 | 9.5 |
| 2 1 −2 | 3.4566 | 25.75 | 2 | 167.3 | 2.3 | 92.8 | 11.9 |
| 0 2 −4 | 3.4220 | 26.02 | 2 | 406.0 | 13.2 | 2.2 | 0.0 |
| 1 2 4 | 3.3613 | 26.50 | 2 | 390.0 | 11.7 | 16.7 | 0.4 |
| −1 2 2 | 3.3124 | 26.89 | 2 | 654.3 | 32.0 | 10.8 | 0.1 |
| 1 −2 2 | 3.3090 | 26.92 | 2 | 430.7 | 13.8 | 9.4 | 0.1 |
| 1 2 −4 | 3.2585 | 27.35 | 2 | 457.8 | 15.1 | 29.8 | 1.1 |
| 2 −1 0 | 3.2307 | 27.59 | 2 | 612.4 | 26.5 | 20.1 | 0.5 |
| 2 0 4 | 3.2171 | 27.71 | 2 | 496.4 | 17.3 | 54.9 | 3.6 |
| 1 −1 6 | 3.1801 | 28.04 | 2 | 194.4 | 2.6 | 79.1 | 7.4 |
| −1 1 6 | 3.1530 | 28.28 | 2 | 98.6 | 0.7 | 121.9 | 17.2 |
| 2 −1 2 | 3.1338 | 28.46 | 2 | 499.2 | 16.5 | 93.5 | 10.0 |
| 2 0 −4 | 3.1323 | 28.47 | 2 | 509.0 | 17.1 | 73.7 | 6.2 |
| −2 1 2 | 3.1050 | 28.73 | 2 | 513.9 | 17.1 | 90.5 | 9.2 |
| 1 0 −7 | 3.0789 | 28.98 | 2 | 288.5 | 5.3 | 39.6 | 1.7 |
| 2 2 0 | 3.0620 | 29.14 | 2 | 339.5 | 7.3 | 26.8 | 0.8 |
| 2 −1 4 | 2.8656 | 31.19 | 2 | 229.6 | 2.9 | 200.8 | 38.8 |
| 1 2 6 | 2.8641 | 31.20 | 2 | 61.7 | 0.2 | 177.1 | 30.2 |
| 0 1 8 | 2.8407 | 31.47 | 2 | 548.3 | 16.0 | 178.8 | 30.2 |
| −2 1 4 | 2.8221 | 31.68 | 2 | 187.3 | 1.8 | 160.4 | 24.0 |
| 0 3 0 | 2.8166 | 31.74 | 2 | 1058.7 | 58.7 | 327.8 | 100.0 |
| 0 1 −8 | 2.8066 | 31.86 | 2 | 485.2 | 12.2 | 138.3 | 17.7 |
| 2 0 6 | 2.7722 | 32.27 | 2 | 562.7 | 16.0 | 144.7 | 18.9 |
| 2 2 4 | 2.7698 | 32.29 | 2 | 223.1 | 2.5 | 167.2 | 25.2 |
| 1 2 −6 | 2.7690 | 32.30 | 2 | 332.4 | 5.6 | 238.1 | 51.1 |
| 0 3 2 | 2.7536 | 32.49 | 2 | 123.9 | 0.8 | 82.9 | 6.1 |
| 2 1 6 | 2.7462 | 32.58 | 2 | 193.5 | 1.9 | 102.3 | 9.3 |
| 1 3 2 | 2.7370 | 32.69 | 2 | 334.7 | 5.5 | 144.2 | 18.3 |
| 1 1 8 | 2.7325 | 32.75 | 2 | 169.1 | 1.4 | 86.5 | 6.6 |
| 0 3 −2 | 2.7302 | 32.78 | 2 | 137.3 | 0.9 | 91.2 | 7.3 |
| 1 3 −2 | 2.7009 | 33.14 | 2 | 206.7 | 2.0 | 80.8 | 5.6 |
| 2 0 −6 | 2.6912 | 33.26 | 2 | 487.5 | 11.3 | 116.3 | 11.5 |
| 2 2 −4 | 2.6853 | 33.34 | 2 | 193.7 | 1.8 | 129.7 | 14.3 |
| 2 1 −6 | 2.6461 | 33.85 | 2 | 181.9 | 1.5 | 92.8 | 7.1 |
| 1 −1 8 | 2.6051 | 34.40 | 2 | 183.9 | 1.5 | 150.6 | 18.2 |
| −1 1 8 | 2.5852 | 34.67 | 2 | 402.4 | 7.0 | 187.5 | 27.8 |
| 1 3 4 | 2.5600 | 35.02 | 2 | 401.6 | 6.8 | 148.9 | 17.2 |
| 2 −2 2 | 2.5432 | 35.26 | 2 | 106.6 | 0.5 | 118.2 | 10.7 |
| −2 2 2 | 2.5339 | 35.40 | 2 | 109.6 | 0.5 | 138.3 | 14.6 |
| 0 3 −4 | 2.5304 | 35.45 | 2 | 265.5 | 2.9 | 86.1 | 5.6 |
| 3 1 1 | 2.5027 | 35.85 | 2 | 277.6 | 3.1 | 104.5 | 8.1 |
| 1 3 −4 | 2.5018 | 35.87 | 2 | 123.6 | 0.6 | 91.8 | 6.3 |
| 2 2 6 | 2.4762 | 36.25 | 2 | 442.8 | 7.7 | 53.8 | 2.1 |
| 3 1 2 | 2.4716 | 36.32 | 2 | 602.1 | 14.2 | 184.5 | 24.7 |
| 0 2 8 | 2.4661 | 36.40 | 2 | 454.2 | 8.0 | 79.8 | 4.6 |
| −1 3 2 | 2.4545 | 36.58 | 2 | 237.8 | 2.2 | 100.2 | 7.2 |
| 2 3 0 | 2.4522 | 36.62 | 2 | 772.4 | 22.9 | 130.0 | 12.1 |
| 1 −3 2 | 2.4475 | 36.69 | 2 | 263.2 | 2.6 | 100.5 | 7.2 |
| 3 1 −2 | 2.4366 | 36.86 | 2 | 719.4 | 19.6 | 200.6 | 28.4 |
| 3 0 −2 | 2.4280 | 36.99 | 2 | 414.6 | 6.4 | 122.2 | 10.5 |
| 0 2 −8 | 2.4219 | 37.09 | 2 | 425.1 | 6.7 | 64.5 | 2.9 |
| 3 0 3 | 2.4017 | 37.41 | 2 | 420.8 | 6.5 | 109.6 | 8.2 |
| 2 2 −6 | 2.3865 | 37.66 | 2 | 432.0 | 6.7 | 84.0 | 4.8 |
| 3 1 −3 | 2.3681 | 37.97 | 2 | 369.9 | 4.8 | 89.2 | 5.3 |
| 3 0 −3 | 2.3614 | 38.08 | 2 | 324.7 | 3.7 | 91.9 | 5.6 |
| 2 1 8 | 2.3593 | 38.11 | 2 | 528.7 | 9.8 | 71.1 | 3.4 |
| 3 0 4 | 2.3277 | 38.65 | 2 | 589.8 | 11.8 | 170.2 | 18.8 |
| 0 3 6 | 2.3229 | 38.73 | 2 | 487.9 | 8.1 | 88.2 | 5.0 |
| 1 3 6 | 2.3211 | 38.76 | 2 | 591.2 | 11.8 | 76.9 | 3.8 |
| 0 1 10 | 2.3173 | 38.83 | 2 | 623.7 | 13.1 | 164.3 | 17.4 |
| −1 3 4 | 2.3162 | 38.85 | 2 | 371.6 | 4.6 | 111.4 | 8.0 |
| 1 −3 4 | 2.3045 | 39.05 | 2 | 653.1 | 14.2 | 166.0 | 17.5 |
| 1 0 10 | 2.3023 | 39.09 | 2 | 907.7 | 27.4 | 272.4 | 47.1 |
| 0 1 −10 | 2.2941 | 39.24 | 2 | 551.8 | 10.0 | 117.8 | 8.7 |
| 0 3 −6 | 2.2813 | 39.47 | 2 | 491.8 | 7.9 | 102.1 | 6.5 |
| 3 0 −4 | 2.2791 | 39.51 | 2 | 424.4 | 5.8 | 141.6 | 12.5 |
| 2 1 −8 | 2.2746 | 39.59 | 2 | 522.4 | 8.8 | 73.1 | 3.3 |
| 1 0 −10 | 2.2630 | 39.80 | 2 | 595.1 | 11.3 | 186.8 | 21.4 |
| 1 3 −6 | 2.2565 | 39.92 | 2 | 505.1 | 8.1 | 60.6 | 2.2 |
| 2 2 8 | 2.1834 | 41.32 | 2 | 448.0 | 5.9 | 43.3 | 1.1 |
| 0 4 0 | 2.1124 | 42.77 | 2 | 644.4 | 11.3 | 127.8 | 8.8 |
| 1 4 2 | 2.1037 | 42.96 | 2 | 497.1 | 6.7 | 155.6 | 13.0 |
| 1 4 −2 | 2.0837 | 43.39 | 2 | 233.1 | 1.4 | 113.1 | 6.7 |
| 3 −2 2 | 1.9857 | 45.65 | 2 | 512.3 | 6.2 | 77.2 | 2.9 |
| 0 4 −4 | 1.9804 | 45.78 | 2 | 180.3 | 0.8 | 102.6 | 5.1 |
| 2 −2 8 | 1.9711 | 46.01 | 2 | 639.5 | 9.4 | 39.1 | 0.7 |
| 3 3 4 | 1.9552 | 46.40 | 2 | 380.5 | 3.3 | 114.5 | 6.1 |
| −2 2 8 | 1.9539 | 46.44 | 2 | 620.4 | 8.7 | 28.5 | 0.4 |
| 1 0 12 | 1.9441 | 46.69 | 2 | 353.9 | 2.8 | 132.6 | 8.2 |
| 1 −4 2 | 1.9225 | 47.24 | 2 | 277.2 | 1.7 | 118.7 | 6.4 |
| 4 1 0 | 1.8936 | 48.01 | 2 | 227.1 | 1.1 | 123.2 | 6.7 |
| 1 3 10 | 1.8460 | 49.33 | 2 | 583.8 | 6.7 | 151.0 | 9.7 |
| 4 2 −2 | 1.7946 | 50.84 | 2 | 338.9 | 2.1 | 115.8 | 5.4 |
| 0 2 −12 | 1.7923 | 50.91 | 2 | 532.2 | 5.2 | 133.5 | 7.2 |
| 1 3 −10 | 1.7919 | 50.92 | 2 | 566.4 | 5.9 | 117.0 | 5.5 |
| −1 4 6 | 1.7599 | 51.91 | 2 | 558.7 | 5.5 | 107.4 | 4.5 |
| 3 4 2 | 1.7517 | 52.18 | 2 | 447.3 | 3.5 | 156.8 | 9.5 |
| 0 4 8 | 1.7422 | 52.48 | 2 | 407.2 | 2.8 | 220.4 | 18.5 |
| −1 3 10 | 1.7375 | 52.63 | 2 | 420.2 | 3.0 | 146.8 | 8.2 |
| 3 4 −2 | 1.7332 | 52.78 | 2 | 590.4 | 5.9 | 215.1 | 17.5 |
| 1 −3 10 | 1.7252 | 53.04 | 2 | 562.5 | 5.3 | 225.4 | 19.1 |
| −3 3 2 | 1.7117 | 53.49 | 2 | 482.4 | 3.8 | 143.9 | 7.7 |
| 0 4 −8 | 1.7110 | 53.51 | 2 | 327.8 | 1.8 | 145.5 | 7.8 |
| −2 4 2 | 1.7054 | 53.70 | 2 | 360.6 | 2.1 | 141.4 | 7.4 |
| 2 −4 2 | 1.7044 | 53.74 | 2 | 316.9 | 1.6 | 135.9 | 6.8 |
| 3 0 −10 | 1.7032 | 53.78 | 2 | 412.1 | 2.7 | 131.6 | 6.4 |
| 3 1 −10 | 1.7024 | 53.81 | 2 | 132.9 | 0.3 | 142.3 | 7.4 |
| −3 3 4 | 1.6596 | 55.31 | 2 | 457.3 | 3.2 | 142.5 | 7.1 |
| −1 4 8 | 1.6423 | 55.94 | 2 | 249.8 | 0.9 | 179.7 | 11.1 |
| 1 −4 8 | 1.6274 | 56.50 | 2 | 219.6 | 0.7 | 171.4 | 10.0 |
| 4 1 8 | 1.6261 | 56.55 | 2 | 589.0 | 5.0 | 125.7 | 5.4 |
| 4 −2 0 | 1.6153 | 56.96 | 2 | 189.0 | 0.5 | 127.5 | 5.4 |
| 3 −3 6 | 1.5939 | 57.80 | 2 | 263.9 | 1.0 | 128.6 | 5.4 |
| 3 3 10 | 1.5842 | 58.19 | 2 | 585.5 | 4.6 | 187.1 | 11.3 |
| −3 3 6 | 1.5837 | 58.21 | 2 | 159.5 | 0.3 | 127.0 | 5.2 |
| 3 3 −10 | 1.5255 | 60.66 | 2 | 456.4 | 2.6 | 185.4 | 10.5 |
| 3 5 −2 | 1.5012 | 61.75 | 2 | 446.6 | 2.4 | 173.5 | 8.9 |
| 0 3 14 | 1.4754 | 62.94 | 2 | 192.6 | 0.4 | 162.3 | 7.6 |
| 1 5 −8 | 1.4686 | 63.27 | 2 | 214.1 | 0.5 | 149.0 | 6.3 |
| 0 3 −14 | 1.4506 | 64.15 | 2 | 211.6 | 0.5 | 182.3 | 9.3 |
| 2 4 12 | 1.4320 | 65.08 | 2 | 443.5 | 2.1 | 147.3 | 6.0 |
| 3 −2 12 | 1.4268 | 65.35 | 2 | 203.4 | 0.4 | 137.8 | 5.2 |
| 1 6 2 | 1.4214 | 65.63 | 2 | 217.8 | 0.5 | 166.1 | 7.5 |
| −3 2 12 | 1.4058 | 66.45 | 2 | 325.1 | 1.1 | 154.1 | 6.3 |
| 2 4 −12 | 1.3845 | 67.61 | 2 | 401.6 | 1.6 | 162.8 | 6.9 |

### Limits

As a test, six supercells were drawn from the harmonic phonons' own distribution of displacements, with zero-point motion. This is the rms force that the harmonic constants miss in them, as a share of the whole, at the first of 100, 300 and 600 K where it passes 40%. A large share need not shift an element's mean frequency much.

| T (K) | All atoms of S11 | Cl | Pt | Pb |
| --- | --- | --- | --- | --- |
| 300 | 38% | 39% | 20% | 51% |
| 600 | 46% | 47% | 27% | 59% |

Texture, absorption, anomalous scattering and diffuse scattering are left out. With the force constants interpolated between the supercell's own wave vectors, S11 has imaginary modes down to 0.31i THz, which are left out of any sum that meets them. At q = (−1/4, −1/8, 3/8) in the conventional cell's reciprocal axes, interpolation gives 0.31i THz, and a supercell that holds that wave vector gives 0.31 THz. So that mode is an artefact of the interpolation. False softness tends to overstate the atoms' thermal motion, and makes other values that hang on the lowest modes less sure. In S11 46% of the rms force at 600 K isn't harmonic, so its values at that temperature and above are rough. For Pb in S11 51% of the rms force isn't harmonic at 300 K, so that element's motion is rough from there. No separate long-range electric term is added to the phonons, so the splitting of longitudinal from transverse optical modes is missing at Γ and rough near it.



The expansion behind the warm cell proved to hang on the size of the strains used to find it, so that cell and its lines' angles are rough.

Further known sources of error: the form of the fit or interpolation.
